# Simulated properties of CsRbAgBrF2, polymorph S117

The nominal charges in CsRbAgBrF2 are Cs +1, Rb +1, Ag +1, Br -1 and F -1. A structure search gave the polymorphs and their orderings their names. “The learned potential” is the interatomic potential of that search. These logs supplement a report on the compound, whose other calculations supply the inputs that aren't derived here.

S117, an ordered state, as relaxed in r²SCAN+rVV10 with no U, in fractional coordinates:
P1; a 3.916, b 15.311, c 23.071, α 79.7, β 90.0, γ 90.0
Cs 0.002 0.636 0.694
Cs 0.003 0.414 0.806
Cs 0.003 0.192 0.916
Cs 0.001 0.302 0.361
Cs 0.005 0.080 0.472
Cs 0.003 0.858 0.583
Cs 0.002 0.969 0.027
Cs 0.002 0.747 0.139
Cs 0.002 0.524 0.250
Rb 0.502 0.296 0.188
Rb 0.503 0.741 0.966
Rb 0.503 0.519 0.077
Rb 0.506 0.964 0.854
Rb 0.506 0.407 0.633
Rb 0.510 0.186 0.743
Rb 0.501 0.629 0.522
Rb 0.503 0.074 0.299
Rb 0.502 0.851 0.410
Ag 0.005 0.763 0.821
Ag 0.003 0.540 0.932
Ag 0.004 0.318 0.043
Ag 0.980 0.427 0.487
Ag 0.038 0.207 0.597
Ag 0.003 0.986 0.708
Ag 0.000 0.095 0.154
Ag 0.004 0.873 0.265
Ag 0.004 0.650 0.377
Br 0.582 0.178 0.070
Br 0.585 0.623 0.848
Br 0.424 0.401 0.959
Br 0.426 0.846 0.736
Br 0.517 0.289 0.514
Br 0.570 0.068 0.625
Br 0.431 0.510 0.404
Br 0.422 0.956 0.181
Br 0.583 0.733 0.293
F 0.504 0.829 0.054
F 0.005 0.839 0.897
F 0.500 0.606 0.165
F 0.003 0.617 0.008
F 0.502 0.384 0.276
F 0.003 0.394 0.119
F 0.501 0.496 0.721
F 0.002 0.503 0.563
F 0.504 0.274 0.831
F 0.011 0.282 0.673
F 0.501 0.052 0.943
F 0.008 0.061 0.785
F 0.503 0.162 0.387
F 0.002 0.171 0.230
F 0.503 0.940 0.498
F 0.002 0.949 0.341
F 0.504 0.718 0.610
F 0.002 0.726 0.452
Cs has 7 or 8 Br/F at 2.88–4.19 Å (uncounted ones from 3.89); Rb has 6 Br/F at 2.63–3.55 Å; Ag has 5 Br/F at 2.27–3.12 Å.
By those neighbours, the Cs polyhedra share corners, edges and faces with one another and form sheets; the Rb polyhedra share corners and edges with one another and form sheets; the Ag polyhedra share corners and edges with one another and form sheets. All the bonds between cations and anions together form a three-dimensional network.

A calculation below may use another cell or other axes, or relax the structure again.

## Thermal expansion and heat capacity of polymorph S117

The phonons here are calculated in the learned interatomic potential that was used for the structure search.

A harmonic crystal doesn't expand. A real one does because its frequencies change with strain, so that straining it can lower the phonons' free energy at the cost of some elastic energy. Two routes are taken. The first expands to first order about the static structure, which gives every direction. The second finds the least of the free energy over several volumes, which also gives the bulk modulus against temperature, but it keeps the static shape of the cell at each volume. Neither includes the change of frequency that the phonons' own amplitudes bring.

### Polymorph S117

The structure (P1, 54 atoms) was taken from DFT and relaxed again in the learned potential, since phonons need a structure at rest in the forces that are used. Its volume went from 25.204 to 25.227 Å³ per atom, a change of 0.1%, and the furthest that an atom moved within the cell was 0.080 Å. The conventional cell is then a = 3.902, b = 15.342 and c = 23.148 Å, with α = 79.5°, β = 90.0° and γ = 90.0°.

The force constants come from moving each of the 54 atoms of the primitive cell by ±0.02 Å along three axes, in a supercell of 324 atoms whose shortest repeat is 19.3 Å. On a mesh of 20×4×4 wave vectors, which avoids Γ, the frequencies reach 9.23 THz and average 3.48 THz. As interpolated, the lowest is imaginary, at 0.34i THz, and the 0.10% of the modes that are imaginary or under 0.1 THz are left out of every sum.

The softest interpolated modes were calculated again in supercells that hold their wave vectors, which are given in the conventional cell's reciprocal axes.

| q | Atoms in the supercell | Lowest mode as interpolated (THz) | Calculated directly (THz) |
| --- | --- | --- | --- |
| (0, 1/2, 0) | 108 | 0.42i | 0.21 |

The mesh's modes are spread as follows, per atom of the crystal. Each mode is divided among the elements by their shares of its kinetic energy.

| Frequency (THz) | All | F | Br | Rb | Ag | Cs |
| --- | --- | --- | --- | --- | --- | --- |
| 0.00 to 0.31 | 0.0058 | 0.0005 | 0.0010 | 0.0009 | 0.0015 | 0.0018 |
| 0.31 to 0.62 | 0.0333 | 0.0021 | 0.0067 | 0.0045 | 0.0118 | 0.0082 |
| 0.62 to 0.92 | 0.1686 | 0.0063 | 0.0244 | 0.0114 | 0.0873 | 0.0392 |
| 0.92 to 1.23 | 0.2132 | 0.0083 | 0.0277 | 0.0148 | 0.0840 | 0.0785 |
| 1.23 to 1.54 | 0.2832 | 0.0152 | 0.0531 | 0.0380 | 0.0988 | 0.0781 |
| 1.54 to 1.85 | 0.2244 | 0.0134 | 0.0411 | 0.0460 | 0.0500 | 0.0739 |
| 1.85 to 2.15 | 0.2241 | 0.0135 | 0.0481 | 0.0641 | 0.0258 | 0.0727 |
| 2.15 to 2.46 | 0.2030 | 0.0097 | 0.0570 | 0.0825 | 0.0132 | 0.0407 |
| 2.46 to 2.77 | 0.0731 | 0.0042 | 0.0102 | 0.0373 | 0.0045 | 0.0170 |
| 2.77 to 3.08 | 0.2031 | 0.0085 | 0.0236 | 0.1063 | 0.0119 | 0.0528 |
| 3.08 to 3.38 | 0.0939 | 0.0025 | 0.0259 | 0.0398 | 0.0118 | 0.0140 |
| 3.38 to 3.69 | 0.0559 | 0.0009 | 0.0357 | 0.0053 | 0.0136 | 0.0003 |
| 3.69 to 4.00 | 0.0486 | 0.0007 | 0.0367 | 0.0013 | 0.0097 | 0.0001 |
| 4.00 to 4.31 | 0.0392 | 0.0006 | 0.0291 | 0.0011 | 0.0083 | 0.0001 |
| 4.31 to 4.62 | 0.0909 | 0.0047 | 0.0507 | 0.0014 | 0.0340 | 0.0001 |
| 4.62 to 4.92 | 0.1495 | 0.1063 | 0.0203 | 0.0007 | 0.0145 | 0.0077 |
| 4.92 to 5.23 | 0.1093 | 0.0993 | 0.0006 | 0.0029 | 0.0005 | 0.0060 |
| 5.23 to 5.54 | 0.1565 | 0.1363 | 0.0028 | 0.0138 | 0.0018 | 0.0017 |
| 5.54 to 5.85 | 0.1650 | 0.1476 | 0.0016 | 0.0135 | 0.0007 | 0.0015 |
| 5.85 to 6.15 | 0.0329 | 0.0303 | 0.0002 | 0.0017 | 0.0001 | 0.0006 |
| 6.15 to 6.46 | 0.0802 | 0.0739 | 0.0005 | 0.0042 | 0.0003 | 0.0012 |
| 6.46 to 6.77 | 0.0895 | 0.0843 | 0.0006 | 0.0027 | 0.0005 | 0.0014 |
| 6.77 to 7.08 | 0.0646 | 0.0600 | 0.0006 | 0.0029 | 0.0004 | 0.0007 |
| 7.08 to 7.39 | 0.0189 | 0.0168 | 0.0002 | 0.0015 | 0.0001 | 0.0003 |
| 7.39 to 7.69 | 0.0041 | 0.0036 | 0.0000 | 0.0003 | 0.0000 | 0.0001 |
| 7.69 to 8.00 | 0.0859 | 0.0777 | 0.0005 | 0.0001 | 0.0076 | 0.0000 |
| 8.00 to 8.31 | 0.0350 | 0.0316 | 0.0002 | 0.0002 | 0.0029 | 0.0001 |
| 8.31 to 8.62 | 0.0225 | 0.0202 | 0.0001 | 0.0002 | 0.0018 | 0.0001 |
| 8.62 to 8.92 | 0.0157 | 0.0141 | 0.0001 | 0.0001 | 0.0014 | 0.0001 |
| 8.92 to 9.23 | 0.0076 | 0.0068 | 0.0000 | 0.0001 | 0.0007 | 0.0000 |

#### Heat capacity and entropy

With x = hν/kT, a mode adds k·x²eˣ/(eˣ − 1)² to the heat capacity, k[x/(eˣ − 1) − ln(1 − e⁻ˣ)] to the entropy, and hν/2 + kT ln(1 − e⁻ˣ) to the free energy. These are averaged over the mesh, and given per atom. The mean square frequency is 16.83 THz², which corresponds to a Debye temperature of (h/k)·√(5⟨ν²⟩/3) = 254 K.

| T (K) | Free energy (meV) | Energy (meV) | Entropy (k) | Cv (k) | Cv (J/(g K)) |
| --- | --- | --- | --- | --- | --- |
| 0 | 21.58 | 21.58 | 0.0000 | 0.0000 | 0.0000 |
| 30 | 21.08 | 22.56 | 0.5708 | 0.9458 | 0.1062 |
| 40 | 20.45 | 23.51 | 0.8874 | 1.2594 | 0.1415 |
| 50 | 19.56 | 24.71 | 1.1973 | 1.5206 | 0.1708 |
| 75 | 16.19 | 28.55 | 1.9129 | 2.0065 | 0.2254 |
| 100 | 11.38 | 33.23 | 2.5357 | 2.3142 | 0.2599 |
| 125 | 5.32 | 38.44 | 3.0746 | 2.5084 | 0.2817 |
| 150 | −1.82 | 43.99 | 3.5438 | 2.6343 | 0.2959 |
| 200 | −18.83 | 55.69 | 4.3238 | 2.7778 | 0.3120 |
| 250 | −38.86 | 67.83 | 4.9524 | 2.8517 | 0.3203 |
| 300 | −61.36 | 80.22 | 5.4764 | 2.8940 | 0.3251 |
| 350 | −85.94 | 92.75 | 5.9246 | 2.9204 | 0.3280 |
| 400 | −112.33 | 105.37 | 6.3158 | 2.9379 | 0.3300 |
| 450 | −140.31 | 118.06 | 6.6626 | 2.9500 | 0.3313 |
| 500 | −169.70 | 130.79 | 6.9739 | 2.9588 | 0.3323 |
| 600 | −232.19 | 156.34 | 7.5144 | 2.9703 | 0.3336 |
| 700 | −298.97 | 181.97 | 7.9729 | 2.9773 | 0.3344 |
| 800 | −369.43 | 207.64 | 8.3707 | 2.9818 | 0.3349 |
| 900 | −443.10 | 233.35 | 8.7222 | 2.9850 | 0.3353 |
| 1000 | −519.64 | 259.08 | 9.0368 | 2.9872 | 0.3355 |

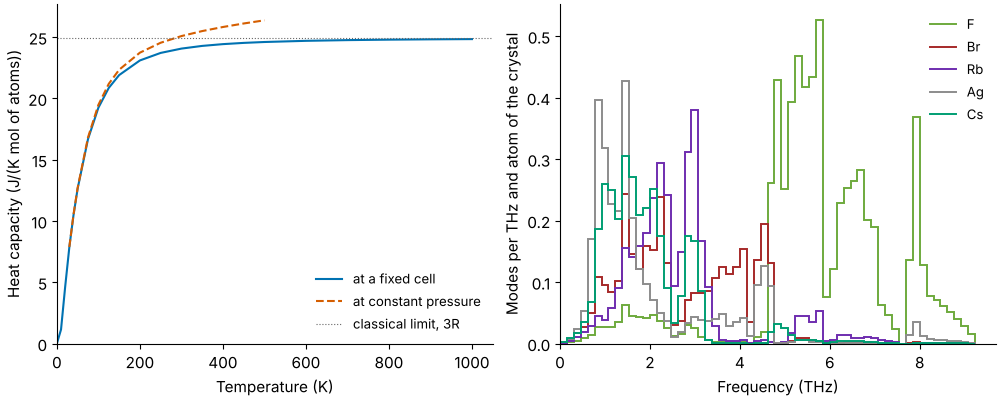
The lattice's heat capacity in S117 (left), and the density of the phonons from which it comes, divided among the elements by their shares of each mode's kinetic energy (right). The curve at constant pressure ends before the strain from warming passes 1.7% in the mean or 3% in one direction.

#### Stiffness

The cell was strained by ±0.6% in each of the six Voigt directions, with shears as engineering strains, and its atoms were relaxed each time. x, y and z are the Cartesian axes in which the conventional cell's unit vectors are a = (1.000, −0.001, −0.001), b = (0.000, 1.000, 0.000), c = (0.002, 0.183, 0.983). Stresses are in GPa, and positive in tension.

| Strain | xx | yy | zz | yz | xz | xy | Energy (meV/atom) | Largest shift (Å) |
| --- | --- | --- | --- | --- | --- | --- | --- | --- |
| +xx | 0.235 | 0.088 | 0.084 | −0.013 | −0.004 | 0.004 | 0.112 | 0.034 |
| −xx | −0.246 | −0.093 | −0.089 | 0.012 | 0.003 | −0.003 | 0.116 | 0.032 |
| +yy | 0.087 | 0.179 | 0.133 | −0.028 | −0.002 | 0.001 | 0.085 | 0.022 |
| −yy | −0.094 | −0.188 | −0.138 | 0.027 | 0.002 | −0.001 | 0.089 | 0.020 |
| +zz | 0.084 | 0.133 | 0.168 | −0.011 | −0.001 | 0.002 | 0.081 | 0.018 |
| −zz | −0.090 | −0.138 | −0.176 | 0.010 | 0.001 | −0.001 | 0.084 | 0.018 |
| +yz | −0.013 | −0.029 | −0.011 | 0.077 | 0.001 | 0.000 | 0.037 | 0.009 |
| −yz | 0.013 | 0.027 | 0.010 | −0.077 | −0.001 | 0.001 | 0.038 | 0.009 |
| +xz | −0.005 | −0.003 | −0.003 | 0.001 | 0.047 | −0.042 | 0.022 | 0.017 |
| −xz | 0.002 | 0.001 | 0.000 | −0.001 | −0.047 | 0.042 | 0.023 | 0.016 |
| +xy | 0.002 | 0.000 | 0.001 | 0.000 | −0.042 | 0.060 | 0.029 | 0.014 |
| −xy | −0.005 | −0.003 | −0.003 | 0.001 | 0.042 | −0.060 | 0.029 | 0.014 |

Each column of the stiffness is the difference between two such stresses over 0.012. So C₁₁ = (0.235 − (−0.246))/0.012 = 40.0 GPa. Making the matrix symmetric and giving it the relaxed structure's symmetry changes no entry by more than 0.1 GPa.

| C (GPa) | xx | yy | zz | yz | xz | xy |
| --- | --- | --- | --- | --- | --- | --- |
| xx | 40.0 | 15.1 | 14.4 | −2.1 | −0.6 | 0.5 |
| yy | 15.1 | 30.7 | 22.6 | −4.6 | −0.3 | 0.2 |
| zz | 14.4 | 22.6 | 28.7 | −1.8 | −0.2 | 0.3 |
| yz | −2.1 | −4.6 | −1.8 | 12.8 | 0.1 | −0.1 |
| xz | −0.6 | −0.3 | −0.2 | 0.1 | 7.9 | −7.0 |
| xy | 0.5 | 0.2 | 0.3 | −0.1 | −7.0 | 10.0 |

Its least eigenvalue is 1.9 GPa, so it resists every strain. Its inverse is the compliance S, and one over the sum of S's upper left nine entries is the static bulk modulus under even pressure, 22.0 GPa.

#### Grüneisen parameters

The force constants were calculated again in each of the twelve strained cells. A mode with eigenvector e and angular frequency ω then has γᵢ = −⟨e|∂D/∂εᵢ|e⟩/(2ω²) = −∂ln ω/∂εᵢ, where D is the dynamical matrix, and its volume parameter is the mean of γ along x, y and z. The optical modes at Γ are these. Modes within 0.005 THz share their mean. No separate long-range electric term is added to the phonons, so the splitting of longitudinal from transverse optical modes is missing at Γ and rough near it.

| Mode | THz | Mostly | γ xx | γ yy | γ zz | γ volume |
| --- | --- | --- | --- | --- | --- | --- |
| 4 | 0.34 | Br 65% | −18.64 | −6.74 | −5.56 | −10.31 |
| 5 | 0.48 | Ag 45% | 4.08 | 2.59 | 3.89 | 3.52 |
| 6 | 0.52 | Ag 44% | 1.64 | 1.52 | 2.44 | 1.87 |
| 7 | 0.56 | Cs 54% | −0.45 | 2.47 | 1.94 | 1.32 |
| 8 | 0.59 | Ag 53% | 8.07 | 3.22 | 3.44 | 4.91 |
| 9 | 0.61 | Ag 50% | 5.54 | 3.19 | 4.07 | 4.27 |
| 10 | 0.64 | Ag 35% | 2.77 | 1.47 | 2.71 | 2.32 |
| 11 | 0.69 | Cs 62% | 1.00 | 2.08 | 1.35 | 1.48 |
| 12 | 0.70 | Cs 69% | −0.08 | 1.98 | 1.03 | 0.98 |
| 13 | 0.73 | Ag 54% | 6.23 | 4.60 | 3.67 | 4.83 |
| 14 | 0.73 | Ag 52% | 6.23 | 4.60 | 3.67 | 4.83 |
| 15 | 0.78 | Ag 35% | 1.25 | 1.87 | 1.39 | 1.50 |
| 16 | 0.78 | Ag 35% | 1.25 | 1.87 | 1.39 | 1.50 |
| 17 | 0.80 | Ag 51% | 1.38 | 2.74 | 0.64 | 1.58 |
| 18 | 0.81 | Ag 56% | 3.78 | 3.22 | 2.17 | 3.05 |
| 19 | 0.85 | Ag 40% | 4.96 | 3.54 | 2.79 | 3.76 |
| 20 | 0.91 | Ag 48% | 2.27 | 2.55 | 1.91 | 2.24 |
| 21 | 0.91 | Ag 45% | 3.16 | 2.66 | 2.46 | 2.76 |
| 22 | 0.94 | Cs 41% | 2.19 | 1.54 | 1.69 | 1.81 |
| 23 | 0.98 | Cs 33% | 1.33 | 1.81 | 1.39 | 1.51 |
| 24 | 1.02 | Cs 61% | 2.01 | 1.75 | 2.10 | 1.95 |
| 25 | 1.04 | Cs 62% | 2.28 | 2.09 | 1.61 | 1.99 |
| 26 | 1.05 | Ag 45% | 3.91 | 2.64 | 3.13 | 3.23 |
| 27 | 1.09 | Cs 71% | 1.58 | 1.80 | 2.15 | 1.84 |
| 28 | 1.11 | Cs 70% | 2.44 | 2.62 | 2.47 | 2.51 |
| 29 | 1.12 | Rb 58% | −0.44 | −1.51 | −1.20 | −1.05 |
| 30 | 1.13 | Rb 55% | −1.33 | 0.39 | 0.09 | −0.29 |
| 31 | 1.14 | Cs 55% | 1.80 | 1.81 | 2.24 | 1.95 |
| 32 | 1.14 | Cs 64% | 1.77 | 1.83 | 2.07 | 1.89 |
| 33 | 1.20 | Ag 39% | 2.46 | 1.69 | 2.39 | 2.18 |
| 34 | 1.21 | Br 44% | 0.06 | 1.25 | 0.73 | 0.68 |
| 35 | 1.26 | Rb 57% | 0.58 | 1.28 | 1.15 | 1.00 |
| 36 | 1.27 | Rb 64% | −0.50 | 0.89 | 0.68 | 0.36 |
| 37 | 1.32 | Ag 49% | 2.67 | 2.21 | 1.75 | 2.21 |
| 38 | 1.33 | Ag 55% | 4.13 | 2.79 | 2.46 | 3.13 |
| 39 | 1.35 | Ag 40% | 2.86 | 2.40 | 2.05 | 2.44 |
| 40 | 1.37 | Ag 36% | 2.77 | 2.75 | 2.03 | 2.52 |
| 41 | 1.38 | Cs 65% | 1.80 | 1.86 | 2.44 | 2.04 |
| 42 | 1.38 | Cs 82% | 1.80 | 1.86 | 2.44 | 2.04 |
| 43 | 1.40 | Cs 41% | 1.04 | 1.70 | 1.29 | 1.34 |
| 44 | 1.41 | Ag 41% | 1.19 | 1.60 | 1.71 | 1.50 |
| 45 | 1.42 | Cs 41% | 1.65 | 1.60 | 1.53 | 1.59 |
| 46 | 1.42 | Cs 38% | 1.65 | 1.60 | 1.53 | 1.59 |
| 47 | 1.50 | Ag 61% | 4.05 | 2.94 | 2.36 | 3.12 |
| 48 | 1.51 | Ag 29% | 1.41 | 1.34 | 1.26 | 1.34 |
| 49 | 1.54 | Cs 89% | 1.20 | 1.58 | 1.64 | 1.47 |
| 50 | 1.55 | Cs 96% | 1.20 | 1.58 | 1.64 | 1.47 |
| 51 | 1.55 | Br 32% | 1.20 | 1.58 | 1.64 | 1.47 |
| 52 | 1.60 | Rb 46% | 1.48 | 1.58 | 1.15 | 1.40 |
| 53 | 1.62 | Rb 69% | 0.96 | 1.39 | 1.48 | 1.28 |
| 54 | 1.63 | Rb 63% | 1.09 | 1.58 | 1.35 | 1.34 |
| 55 | 1.64 | Ag 30% | 1.18 | 0.68 | 1.70 | 1.19 |
| 56 | 1.64 | Ag 34% | 1.22 | 0.59 | 1.67 | 1.16 |
| 57 | 1.66 | Ag 31% | 1.15 | 1.02 | 1.59 | 1.25 |
| 58 | 1.77 | Br 49% | 1.41 | 2.22 | 1.13 | 1.59 |
| 59 | 1.77 | Br 45% | 1.41 | 2.22 | 1.13 | 1.59 |
| 60 | 1.79 | Br 65% | 0.12 | 1.65 | 1.34 | 1.03 |
| 61 | 1.81 | Br 57% | 0.41 | 1.64 | 1.23 | 1.09 |
| 62 | 1.84 | Br 58% | 1.34 | 2.07 | 2.05 | 1.82 |
| 63 | 1.84 | Br 59% | 1.34 | 2.07 | 2.05 | 1.82 |
| 64 | 1.87 | Br 54% | 0.61 | 2.23 | 2.52 | 1.79 |
| 65 | 1.89 | Cs 59% | 0.77 | 1.69 | 2.44 | 1.63 |
| 66 | 1.89 | Cs 57% | 0.77 | 1.69 | 2.44 | 1.63 |
| 67 | 1.97 | Rb 89% | 2.19 | 2.20 | 1.93 | 2.11 |
| 68 | 1.97 | Rb 91% | 2.19 | 2.20 | 1.93 | 2.11 |
| 69 | 2.00 | Br 61% | 3.14 | 2.77 | 2.93 | 2.94 |
| 70 | 2.09 | Rb 42% | −0.11 | 1.27 | 1.90 | 1.02 |
| 71 | 2.09 | Rb 43% | 0.06 | 1.38 | 1.98 | 1.14 |
| 72 | 2.17 | Rb 98% | 2.70 | 2.42 | 2.08 | 2.40 |
| 73 | 2.18 | Rb 98% | 2.70 | 2.42 | 2.08 | 2.40 |
| 74 | 2.19 | Cs 39% | −0.25 | 0.98 | 1.05 | 0.59 |
| 75 | 2.22 | Cs 39% | 0.29 | 1.37 | 1.41 | 1.02 |
| 76 | 2.29 | Rb 76% | 1.41 | 0.90 | 0.94 | 1.08 |
| 77 | 2.29 | Rb 77% | 1.44 | 0.95 | 0.89 | 1.09 |
| 78 | 2.79 | Br 53% | 0.68 | 0.96 | 1.01 | 0.88 |
| 79 | 2.88 | Rb 53% | 1.00 | 1.26 | 1.20 | 1.15 |
| 80 | 2.88 | Rb 53% | 1.00 | 1.26 | 1.20 | 1.15 |
| 81 | 2.89 | Rb 58% | 0.78 | 1.13 | 1.13 | 1.01 |
| 82 | 2.90 | Rb 53% | 0.65 | 1.06 | 1.09 | 0.93 |
| 83 | 2.99 | Br 46% | −0.10 | 0.69 | 1.07 | 0.55 |
| 84 | 3.00 | Br 50% | −0.31 | 0.64 | 0.96 | 0.43 |
| 85 | 3.03 | Rb 48% | 0.42 | 0.58 | 0.61 | 0.54 |
| 86 | 3.04 | Rb 46% | 0.63 | 0.85 | 0.81 | 0.76 |
| 87 | 3.05 | Rb 66% | 1.11 | 1.18 | 1.21 | 1.17 |
| 88 | 3.06 | Rb 53% | 0.78 | 0.88 | 0.81 | 0.82 |
| 89 | 3.06 | Rb 59% | 0.52 | 0.85 | 0.87 | 0.75 |
| 90 | 3.13 | Br 34% | −0.39 | 0.51 | 0.50 | 0.21 |
| 91 | 3.18 | Cs 73% | 0.88 | 1.47 | 1.40 | 1.25 |
| 92 | 3.20 | Cs 43% | −0.18 | 0.57 | 0.55 | 0.31 |
| 93 | 3.20 | Br 58% | −0.18 | 0.57 | 0.55 | 0.31 |
| 94 | 3.37 | Rb 87% | 1.93 | 1.41 | 1.14 | 1.49 |
| 95 | 3.37 | Rb 86% | 1.93 | 1.41 | 1.14 | 1.49 |
| 96 | 3.46 | Br 50% | −0.81 | 0.05 | 0.09 | −0.22 |
| 97 | 3.60 | Br 57% | −1.28 | −0.33 | −0.19 | −0.60 |
| 98 | 3.68 | Br 63% | −0.45 | 0.21 | 0.16 | −0.02 |
| 99 | 3.87 | Br 61% | −0.67 | 0.14 | 0.12 | −0.14 |
| 100 | 4.12 | Br 66% | −0.40 | 0.36 | 0.29 | 0.08 |
| 101 | 4.22 | Br 48% | −1.43 | −0.48 | −0.38 | −0.76 |
| 102 | 4.27 | Br 67% | −0.86 | −0.09 | −0.09 | −0.34 |
| 103 | 4.39 | Br 62% | −0.91 | −0.12 | −0.11 | −0.38 |
| 104 | 4.45 | Br 57% | −1.12 | −0.04 | −0.05 | −0.40 |
| 105 | 4.54 | Br 55% | −1.10 | −0.18 | −0.11 | −0.46 |
| 106 | 4.55 | Br 56% | −1.09 | −0.15 | −0.10 | −0.45 |
| 107 | 4.63 | Br 56% | −0.86 | −0.02 | 0.01 | −0.29 |
| 108 | 4.64 | Br 56% | −0.85 | 0.01 | 0.01 | −0.28 |
| 109 | 4.67 | F 88% | 2.19 | 1.74 | 1.80 | 1.91 |
| 110 | 4.72 | F 88% | 1.37 | 2.18 | 2.06 | 1.87 |
| 111 | 4.73 | F 89% | 1.31 | 2.07 | 2.05 | 1.81 |
| 112 | 4.73 | F 89% | 1.31 | 2.07 | 2.05 | 1.81 |
| 113 | 4.74 | F 93% | 1.21 | 2.07 | 2.07 | 1.78 |
| 114 | 4.74 | F 92% | 1.21 | 2.07 | 2.07 | 1.78 |
| 115 | 4.76 | F 97% | 1.07 | 2.07 | 2.01 | 1.71 |
| 116 | 4.76 | F 97% | 1.07 | 2.07 | 2.01 | 1.71 |
| 117 | 4.78 | F 99% | 0.99 | 2.00 | 2.02 | 1.67 |
| 118 | 4.78 | F 99% | 0.99 | 2.00 | 2.02 | 1.67 |
| 119 | 5.12 | F 90% | 2.93 | 2.24 | 2.06 | 2.41 |
| 120 | 5.14 | F 94% | 2.43 | 2.06 | 1.98 | 2.16 |
| 121 | 5.15 | F 95% | 2.41 | 2.22 | 2.05 | 2.22 |
| 122 | 5.19 | F 93% | 2.27 | 2.09 | 1.93 | 2.10 |
| 123 | 5.21 | F 89% | 2.17 | 2.01 | 1.80 | 1.99 |
| 124 | 5.22 | F 88% | 2.16 | 2.04 | 1.79 | 2.00 |
| 125 | 5.24 | F 86% | 2.47 | 2.20 | 1.90 | 2.19 |
| 126 | 5.26 | F 86% | 2.40 | 2.32 | 2.03 | 2.25 |
| 127 | 5.28 | F 83% | 2.54 | 2.36 | 2.05 | 2.32 |
| 128 | 5.29 | F 83% | 2.51 | 2.37 | 2.04 | 2.31 |
| 129 | 5.30 | F 82% | 2.52 | 2.41 | 2.07 | 2.33 |
| 130 | 5.37 | F 84% | 2.48 | 1.79 | 1.63 | 1.97 |
| 131 | 5.54 | F 88% | 1.98 | 1.74 | 1.72 | 1.81 |
| 132 | 5.55 | F 88% | 1.94 | 1.73 | 1.69 | 1.79 |
| 133 | 5.73 | F 88% | 1.81 | 1.82 | 1.84 | 1.82 |
| 134 | 5.74 | F 86% | 2.06 | 1.65 | 1.65 | 1.78 |
| 135 | 5.74 | F 86% | 2.00 | 1.63 | 1.62 | 1.75 |
| 136 | 5.75 | F 84% | 2.13 | 1.44 | 1.40 | 1.66 |
| 137 | 5.80 | F 86% | 1.60 | 1.87 | 1.99 | 1.82 |
| 138 | 5.81 | F 87% | 1.48 | 1.85 | 1.94 | 1.76 |
| 139 | 6.34 | F 88% | 1.65 | 1.23 | 1.03 | 1.30 |
| 140 | 6.34 | F 88% | 1.65 | 1.23 | 1.03 | 1.30 |
| 141 | 6.72 | F 97% | 1.22 | 0.95 | 0.98 | 1.05 |
| 142 | 6.72 | F 97% | 1.22 | 0.95 | 0.98 | 1.05 |
| 143 | 6.73 | F 90% | 1.15 | 1.46 | 1.56 | 1.39 |
| 144 | 6.75 | F 93% | 1.21 | 1.10 | 1.16 | 1.16 |
| 145 | 6.76 | F 94% | 1.17 | 1.05 | 1.10 | 1.11 |
| 146 | 6.91 | F 91% | 1.63 | 1.14 | 1.08 | 1.28 |
| 147 | 6.91 | F 91% | 1.63 | 1.14 | 1.08 | 1.28 |
| 148 | 6.99 | F 97% | 1.65 | 1.21 | 1.14 | 1.33 |
| 149 | 7.00 | F 98% | 1.62 | 1.17 | 1.12 | 1.30 |
| 150 | 7.15 | F 89% | 1.30 | 1.14 | 1.40 | 1.28 |
| 151 | 7.15 | F 89% | 1.30 | 1.14 | 1.40 | 1.28 |
| 152 | 7.49 | F 88% | 1.22 | 1.36 | 1.26 | 1.28 |
| 153 | 7.50 | F 88% | 1.17 | 1.31 | 1.27 | 1.25 |
| 154 | 7.93 | F 91% | 0.85 | 0.71 | 0.70 | 0.75 |
| 155 | 7.95 | F 91% | 0.85 | 0.73 | 0.71 | 0.77 |
| 156 | 8.14 | F 91% | 0.94 | 0.74 | 0.66 | 0.78 |
| 157 | 8.16 | F 91% | 0.88 | 0.67 | 0.67 | 0.74 |
| 158 | 8.59 | F 89% | 0.86 | 0.67 | 0.58 | 0.70 |
| 159 | 8.59 | F 89% | 0.86 | 0.67 | 0.58 | 0.70 |
| 160 | 8.83 | F 90% | 0.86 | 0.64 | 0.53 | 0.68 |
| 161 | 9.13 | F 89% | 0.80 | 0.60 | 0.50 | 0.63 |
| 162 | 9.16 | F 88% | 0.72 | 0.57 | 0.56 | 0.61 |

Over the whole mesh, with the branches numbered by frequency at each wave vector:

| Branch | Range (THz) | Mean γ | Its standard deviation | Heat capacity at 300 K (k) | Mostly |
| --- | --- | --- | --- | --- | --- |
| 1 | 0.34i to 0.82 | 2.85 | 2.65 | 0.868 | Ag 38% |
| 2 | 0.28i to 0.85 | 2.64 | 1.06 | 0.962 | Ag 39% |
| 3 | 0.22 to 0.88 | 3.49 | 1.47 | 0.999 | Ag 53% |
| 4 | 0.32 to 0.91 | 3.12 | 1.42 | 0.999 | Ag 55% |
| 5 | 0.36 to 0.93 | 3.33 | 1.94 | 0.999 | Ag 61% |
| 6 | 0.40 to 0.95 | 3.16 | 1.18 | 0.999 | Ag 56% |
| 7 | 0.44 to 0.97 | 2.94 | 1.23 | 0.999 | Ag 53% |
| 8 | 0.49 to 1.00 | 2.90 | 1.01 | 0.999 | Ag 53% |
| 9 | 0.50 to 1.01 | 2.75 | 0.97 | 0.998 | Ag 52% |
| 10 | 0.53 to 1.04 | 2.55 | 1.06 | 0.998 | Ag 50% |
| 11 | 0.59 to 1.07 | 2.37 | 0.74 | 0.998 | Ag 47% |
| 12 | 0.60 to 1.10 | 2.26 | 0.80 | 0.998 | Ag 43% |
| 13 | 0.68 to 1.14 | 2.35 | 0.76 | 0.998 | Ag 42% |
| 14 | 0.71 to 1.16 | 2.23 | 0.84 | 0.998 | Ag 40% |
| 15 | 0.75 to 1.18 | 2.19 | 0.66 | 0.998 | Ag 40% |
| 16 | 0.78 to 1.21 | 2.26 | 0.64 | 0.998 | Ag 41% |
| 17 | 0.81 to 1.23 | 2.19 | 0.55 | 0.998 | Ag 42% |
| 18 | 0.83 to 1.26 | 2.30 | 0.59 | 0.997 | Ag 42% |
| 19 | 0.85 to 1.29 | 2.35 | 0.61 | 0.997 | Ag 40% |
| 20 | 0.88 to 1.39 | 2.05 | 0.63 | 0.997 | Ag 40% |
| 21 | 0.91 to 1.41 | 1.97 | 0.49 | 0.997 | Ag 38% |
| 22 | 0.92 to 1.42 | 2.07 | 0.52 | 0.997 | Ag 40% |
| 23 | 0.95 to 1.43 | 1.95 | 0.39 | 0.997 | Ag 37% |
| 24 | 0.99 to 1.46 | 1.98 | 0.39 | 0.997 | Ag 36% |
| 25 | 1.00 to 1.48 | 2.02 | 0.45 | 0.996 | Ag 38% |
| 26 | 1.03 to 1.50 | 1.95 | 0.41 | 0.996 | Ag 35% |
| 27 | 1.04 to 1.51 | 1.82 | 0.34 | 0.996 | Ag 34% |
| 28 | 1.08 to 1.52 | 1.69 | 0.59 | 0.996 | Ag 33% |
| 29 | 1.13 to 1.53 | 1.39 | 0.79 | 0.996 | Ag 32% |
| 30 | 1.14 to 1.55 | 1.46 | 0.54 | 0.996 | Ag 30% |
| 31 | 1.16 to 1.57 | 1.49 | 0.53 | 0.996 | Ag 31% |
| 32 | 1.17 to 1.58 | 1.58 | 0.46 | 0.996 | Ag 31% |
| 33 | 1.19 to 1.60 | 1.64 | 0.38 | 0.996 | Ag 33% |
| 34 | 1.21 to 1.61 | 1.52 | 0.41 | 0.995 | Ag 30% |
| 35 | 1.23 to 1.62 | 1.50 | 0.44 | 0.995 | Ag 31% |
| 36 | 1.26 to 1.66 | 1.55 | 0.43 | 0.995 | Ag 33% |
| 37 | 1.28 to 1.69 | 1.45 | 0.46 | 0.995 | Ag 31% |
| 38 | 1.31 to 1.71 | 1.44 | 0.53 | 0.995 | Cs 32% |
| 39 | 1.32 to 1.73 | 1.42 | 0.60 | 0.995 | Cs 32% |
| 40 | 1.34 to 1.75 | 1.36 | 0.57 | 0.995 | Cs 32% |
| 41 | 1.35 to 1.81 | 1.26 | 0.53 | 0.994 | Cs 32% |
| 42 | 1.38 to 1.85 | 1.13 | 0.53 | 0.994 | Cs 31% |
| 43 | 1.40 to 1.87 | 1.05 | 0.48 | 0.994 | Cs 35% |
| 44 | 1.41 to 1.90 | 1.13 | 0.55 | 0.994 | Cs 32% |
| 45 | 1.44 to 1.92 | 1.11 | 0.56 | 0.994 | Cs 37% |
| 46 | 1.46 to 1.94 | 0.96 | 0.50 | 0.994 | Cs 32% |
| 47 | 1.48 to 1.95 | 0.99 | 0.60 | 0.993 | Cs 36% |
| 48 | 1.49 to 1.99 | 0.98 | 0.60 | 0.993 | Cs 35% |
| 49 | 1.51 to 2.03 | 1.02 | 0.57 | 0.993 | Cs 40% |
| 50 | 1.53 to 2.05 | 0.95 | 0.51 | 0.993 | Cs 41% |
| 51 | 1.54 to 2.10 | 0.95 | 0.53 | 0.993 | Cs 46% |
| 52 | 1.57 to 2.12 | 0.98 | 0.47 | 0.992 | Cs 44% |
| 53 | 1.58 to 2.15 | 1.11 | 0.42 | 0.992 | Cs 43% |
| 54 | 1.60 to 2.16 | 1.06 | 0.40 | 0.992 | Cs 40% |
| 55 | 1.62 to 2.19 | 1.09 | 0.37 | 0.992 | Cs 41% |
| 56 | 1.67 to 2.20 | 1.28 | 0.43 | 0.992 | Rb 32% |
| 57 | 1.68 to 2.21 | 1.18 | 0.34 | 0.991 | Cs 33% |
| 58 | 1.72 to 2.23 | 1.30 | 0.41 | 0.991 | Rb 40% |
| 59 | 1.75 to 2.24 | 1.32 | 0.41 | 0.991 | Br 31% |
| 60 | 1.79 to 2.26 | 1.35 | 0.38 | 0.991 | Br 33% |
| 61 | 1.80 to 2.28 | 1.48 | 0.33 | 0.991 | Br 39% |
| 62 | 1.82 to 2.29 | 1.54 | 0.34 | 0.990 | Br 45% |
| 63 | 1.83 to 2.31 | 1.51 | 0.36 | 0.990 | Br 42% |
| 64 | 1.86 to 2.34 | 1.54 | 0.27 | 0.990 | Br 43% |
| 65 | 1.87 to 2.35 | 1.57 | 0.25 | 0.990 | Br 42% |
| 66 | 1.88 to 2.38 | 1.52 | 0.28 | 0.990 | Rb 36% |
| 67 | 1.96 to 2.39 | 1.53 | 0.40 | 0.989 | Br 33% |
| 68 | 2.00 to 2.41 | 1.47 | 0.43 | 0.989 | Rb 43% |
| 69 | 2.02 to 2.43 | 1.60 | 0.52 | 0.989 | Rb 37% |
| 70 | 2.05 to 2.46 | 1.36 | 0.50 | 0.989 | Rb 44% |
| 71 | 2.07 to 2.48 | 1.24 | 0.48 | 0.988 | Rb 45% |
| 72 | 2.11 to 2.52 | 1.36 | 0.39 | 0.988 | Rb 44% |
| 73 | 2.13 to 2.67 | 1.18 | 0.73 | 0.987 | Rb 56% |
| 74 | 2.14 to 2.71 | 1.23 | 0.73 | 0.987 | Rb 56% |
| 75 | 2.17 to 2.74 | 1.37 | 0.74 | 0.987 | Rb 51% |
| 76 | 2.21 to 2.77 | 1.35 | 0.58 | 0.986 | Rb 60% |
| 77 | 2.38 to 2.79 | 1.17 | 0.41 | 0.985 | Rb 57% |
| 78 | 2.69 to 2.83 | 1.04 | 0.31 | 0.984 | Rb 45% |
| 79 | 2.75 to 2.87 | 1.01 | 0.26 | 0.983 | Rb 47% |
| 80 | 2.79 to 2.93 | 1.04 | 0.18 | 0.983 | Rb 53% |
| 81 | 2.81 to 2.95 | 1.04 | 0.22 | 0.983 | Rb 54% |
| 82 | 2.83 to 2.98 | 1.00 | 0.41 | 0.982 | Rb 49% |
| 83 | 2.84 to 3.00 | 0.99 | 0.33 | 0.982 | Rb 52% |
| 84 | 2.88 to 3.02 | 0.98 | 0.40 | 0.982 | Rb 53% |
| 85 | 2.90 to 3.06 | 1.08 | 0.28 | 0.981 | Rb 51% |
| 86 | 2.92 to 3.08 | 1.00 | 0.34 | 0.981 | Rb 53% |
| 87 | 2.95 to 3.16 | 1.03 | 0.40 | 0.981 | Rb 50% |
| 88 | 2.97 to 3.17 | 1.14 | 0.34 | 0.980 | Rb 53% |
| 89 | 3.00 to 3.19 | 0.99 | 0.45 | 0.980 | Rb 51% |
| 90 | 3.03 to 3.22 | 0.89 | 0.52 | 0.980 | Rb 51% |
| 91 | 3.07 to 3.29 | 0.99 | 0.50 | 0.979 | Rb 60% |
| 92 | 3.17 to 3.37 | 0.44 | 0.80 | 0.978 | Br 35% |
| 93 | 3.20 to 3.46 | 0.18 | 0.77 | 0.977 | Br 46% |
| 94 | 3.26 to 3.57 | 0.19 | 0.71 | 0.976 | Br 53% |
| 95 | 3.31 to 3.70 | 0.18 | 0.59 | 0.974 | Br 61% |
| 96 | 3.41 to 3.86 | 0.04 | 0.31 | 0.972 | Br 70% |
| 97 | 3.59 to 4.01 | −0.10 | 0.44 | 0.970 | Br 70% |
| 98 | 3.67 to 4.09 | 0.12 | 0.30 | 0.969 | Br 73% |
| 99 | 3.75 to 4.14 | 0.21 | 0.35 | 0.968 | Br 76% |
| 100 | 3.85 to 4.18 | 0.20 | 0.46 | 0.966 | Br 74% |
| 101 | 4.00 to 4.26 | 0.11 | 0.42 | 0.965 | Br 72% |
| 102 | 4.28 to 4.49 | −0.44 | 0.23 | 0.960 | Br 55% |
| 103 | 4.38 to 4.50 | −0.23 | 0.16 | 0.959 | Br 56% |
| 104 | 4.41 to 4.52 | −0.49 | 0.16 | 0.959 | Br 57% |
| 105 | 4.51 to 4.55 | −0.18 | 0.16 | 0.957 | Br 57% |
| 106 | 4.54 to 4.58 | −0.39 | 0.11 | 0.957 | Br 55% |
| 107 | 4.62 to 4.66 | −0.22 | 0.12 | 0.955 | Br 54% |
| 108 | 4.63 to 4.71 | −0.13 | 0.16 | 0.955 | Br 52% |
| 109 | 4.64 to 4.76 | 1.68 | 0.23 | 0.954 | F 89% |
| 110 | 4.71 to 4.82 | 1.74 | 0.06 | 0.953 | F 93% |
| 111 | 4.72 to 4.86 | 1.77 | 0.05 | 0.952 | F 92% |
| 112 | 4.73 to 4.94 | 1.77 | 0.03 | 0.951 | F 92% |
| 113 | 4.74 to 5.01 | 1.76 | 0.03 | 0.950 | F 91% |
| 114 | 4.75 to 5.07 | 1.76 | 0.03 | 0.950 | F 91% |
| 115 | 4.76 to 5.10 | 1.76 | 0.03 | 0.949 | F 91% |
| 116 | 4.78 to 5.13 | 1.75 | 0.04 | 0.949 | F 91% |
| 117 | 4.79 to 5.15 | 1.76 | 0.07 | 0.949 | F 91% |
| 118 | 4.80 to 5.19 | 2.23 | 0.31 | 0.946 | F 91% |
| 119 | 4.97 to 5.26 | 2.18 | 0.19 | 0.945 | F 91% |
| 120 | 5.14 to 5.31 | 2.24 | 0.18 | 0.944 | F 91% |
| 121 | 5.16 to 5.37 | 2.17 | 0.13 | 0.943 | F 90% |
| 122 | 5.18 to 5.43 | 2.07 | 0.20 | 0.942 | F 89% |
| 123 | 5.20 to 5.47 | 2.09 | 0.18 | 0.941 | F 88% |
| 124 | 5.22 to 5.48 | 2.09 | 0.18 | 0.941 | F 87% |
| 125 | 5.24 to 5.49 | 2.12 | 0.13 | 0.940 | F 86% |
| 126 | 5.25 to 5.54 | 2.02 | 0.18 | 0.940 | F 87% |
| 127 | 5.29 to 5.60 | 2.01 | 0.21 | 0.939 | F 88% |
| 128 | 5.30 to 5.63 | 1.98 | 0.20 | 0.938 | F 87% |
| 129 | 5.32 to 5.63 | 1.90 | 0.17 | 0.938 | F 88% |
| 130 | 5.38 to 5.64 | 1.87 | 0.14 | 0.937 | F 89% |
| 131 | 5.44 to 5.66 | 1.82 | 0.12 | 0.936 | F 90% |
| 132 | 5.50 to 5.71 | 1.82 | 0.07 | 0.935 | F 89% |
| 133 | 5.61 to 5.77 | 1.77 | 0.13 | 0.933 | F 90% |
| 134 | 5.67 to 5.82 | 1.79 | 0.05 | 0.933 | F 89% |
| 135 | 5.71 to 5.85 | 1.77 | 0.08 | 0.932 | F 89% |
| 136 | 5.72 to 6.20 | 1.66 | 0.21 | 0.930 | F 89% |
| 137 | 5.74 to 6.26 | 1.62 | 0.22 | 0.929 | F 89% |
| 138 | 5.75 to 6.35 | 1.53 | 0.22 | 0.928 | F 90% |
| 139 | 5.77 to 6.45 | 1.42 | 0.20 | 0.925 | F 90% |
| 140 | 5.83 to 6.59 | 1.26 | 0.08 | 0.923 | F 93% |
| 141 | 6.09 to 6.70 | 1.26 | 0.17 | 0.919 | F 93% |
| 142 | 6.12 to 6.73 | 1.34 | 0.21 | 0.918 | F 92% |
| 143 | 6.15 to 6.73 | 1.35 | 0.21 | 0.917 | F 93% |
| 144 | 6.24 to 6.75 | 1.34 | 0.18 | 0.916 | F 93% |
| 145 | 6.31 to 6.93 | 1.39 | 0.10 | 0.913 | F 93% |
| 146 | 6.37 to 6.97 | 1.33 | 0.11 | 0.912 | F 94% |
| 147 | 6.41 to 6.99 | 1.34 | 0.11 | 0.911 | F 94% |
| 148 | 6.53 to 7.01 | 1.31 | 0.11 | 0.909 | F 94% |
| 149 | 6.55 to 7.06 | 1.27 | 0.11 | 0.908 | F 94% |
| 150 | 6.63 to 7.10 | 1.25 | 0.11 | 0.906 | F 93% |
| 151 | 6.70 to 7.24 | 1.30 | 0.08 | 0.904 | F 92% |
| 152 | 6.85 to 7.42 | 1.30 | 0.04 | 0.900 | F 91% |
| 153 | 6.95 to 7.51 | 1.29 | 0.03 | 0.897 | F 92% |
| 154 | 7.73 to 7.94 | 0.81 | 0.03 | 0.879 | F 91% |
| 155 | 7.77 to 8.02 | 0.80 | 0.03 | 0.878 | F 91% |
| 156 | 7.81 to 8.17 | 0.79 | 0.03 | 0.876 | F 90% |
| 157 | 7.84 to 8.40 | 0.75 | 0.01 | 0.873 | F 90% |
| 158 | 7.85 to 8.57 | 0.74 | 0.02 | 0.870 | F 90% |
| 159 | 7.88 to 8.83 | 0.72 | 0.02 | 0.867 | F 90% |
| 160 | 7.89 to 8.96 | 0.71 | 0.02 | 0.864 | F 90% |
| 161 | 7.91 to 9.06 | 0.68 | 0.03 | 0.861 | F 90% |
| 162 | 7.92 to 9.23 | 0.67 | 0.04 | 0.857 | F 90% |

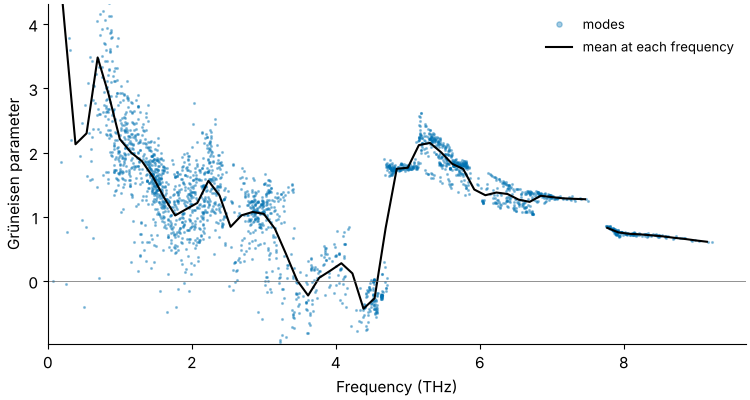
The volume Grüneisen parameters of 2,500 modes of S117 picked at random from the mesh, of which 17 lie outside the plot. A positive one softens as the crystal swells. Modes with a negative one hold 7.6% of the heat capacity at 300 K.

#### Expansion to first order

Warming at a fixed cell builds up a thermal pressure, positive in compression, whose slope with temperature is Σ c·γᵢ/V over the modes, where c is a mode's heat capacity. Letting the cell yield turns that into α = S·Σ c·γ/V. At 300 K, Cv = 2.8940 k per atom and V = 25.227 Å³ per atom, so Cv/V = 1.5839 MPa/K.

| Direction | γ, weighted by heat capacity | Thermal pressure's slope (MPa/K) | α (10⁻⁶/K) |
| --- | --- | --- | --- |
| xx | 1.512 | 2.394 | 36.85 |
| yy | 1.395 | 2.209 | 30.75 |
| zz | 1.348 | 2.134 | 31.65 |
| yz | −0.163 | −0.259 | 1.27 |
| xz | −0.045 | −0.071 | −12.97 |
| xy | 0.017 | 0.027 | −9.91 |

The first three add up to a volume coefficient of 99.3×10⁻⁶/K, and the shears are engineering strains. The tensor's principal values are 25.9, 30.5, 42.9×10⁻⁶/K. Zero-point motion alone swells the static cell by 0.76% in volume. The heat capacity at constant pressure adds T·V·α·C·α, which is 0.1228 k per atom at 300 K.

| T (K) | γ = αBV/Cv | α along a (10⁻⁶/K) | along b | along c | α volume | Volume over the static one (%) | Cp (J/(K mol of atoms)) |
| --- | --- | --- | --- | --- | --- | --- | --- |
| 30 | 1.720 | 18.31 | 10.96 | 11.02 | 40.55 | 0.819 | 7.881 |
| 40 | 1.604 | 21.58 | 14.14 | 14.56 | 50.36 | 0.864 | 10.507 |
| 50 | 1.534 | 24.03 | 16.76 | 17.39 | 58.16 | 0.919 | 12.702 |
| 75 | 1.453 | 28.49 | 21.69 | 22.57 | 72.66 | 1.083 | 16.820 |
| 100 | 1.420 | 31.38 | 24.85 | 25.82 | 81.91 | 1.278 | 19.474 |
| 125 | 1.403 | 33.21 | 26.83 | 27.85 | 87.75 | 1.490 | 21.189 |
| 150 | 1.394 | 34.41 | 28.12 | 29.16 | 91.52 | 1.715 | 22.337 |
| 200 | 1.384 | 35.77 | 29.57 | 30.64 | 95.81 | 2.184 | 23.730 |
| 250 | 1.379 | 36.47 | 30.32 | 31.39 | 98.00 | 2.669 | 24.540 |
| 300 | 1.376 | 36.87 | 30.75 | 31.83 | 99.26 | 3.163 | 25.084 |
| 350 | 1.374 | 37.12 | 31.01 | 32.09 | 100.04 | 3.661 | 25.492 |
| 400 | 1.373 | 37.29 | 31.19 | 32.27 | 100.55 | 4.163 | 25.824 |
| 450 | 1.372 | 37.40 | 31.31 | 32.39 | 100.91 | 4.666 | 26.111 |
| 500 | 1.372 | 37.48 | 31.40 | 32.48 | 101.17 | 5.172 | 26.368 |

Under 30 K the mesh is too coarse for the few modes that count. By 600 K the strain from warming has passed 1.7% in the mean or 3% in one direction, and a theory of first order gives no value.

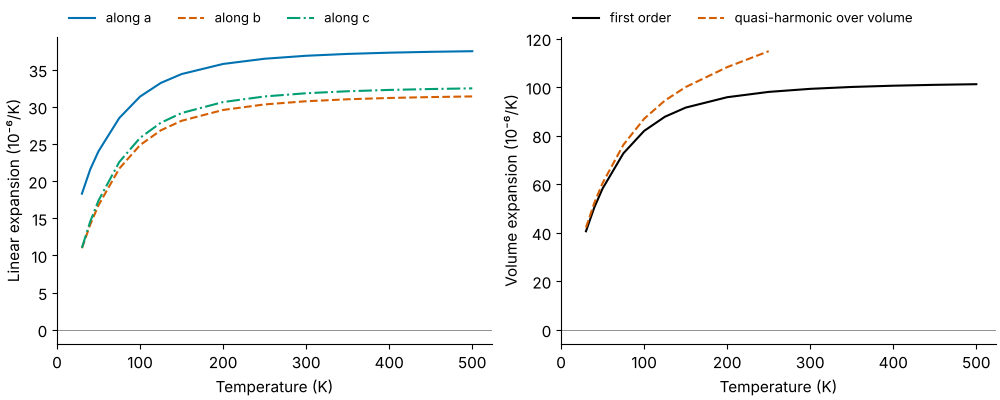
The coefficients of thermal expansion of S117, along the conventional cell's axes to first order (left) and of its volume (right). The first-order curves end before the strain from warming passes 1.7% in the mean or 3% in one direction. The quasi-harmonic curve ends where its least free energy leaves the volumes in the fit, or at 1,000 K.

#### The quasi-harmonic approximation over volume

At each of these volumes the cell's shape and the atoms were relaxed in the static potential, and the phonons were calculated again. Energies are in meV per atom, the static one being measured from the static minimum.

| Change (%) | Volume (Å³/atom) | Static energy | Static pressure (GPa) | Lowest mode (THz) | Mean (THz) | Phonons' free energy at 0 K | 300 K | 600 K | 900 K | In the fit |
| --- | --- | --- | --- | --- | --- | --- | --- | --- | --- | --- |
| −3.5 | 24.344 | 2.30 | 0.868 | 0.33i | 3.634 | 22.54 | −57.64 | −224.96 | −432.34 | yes |
| −2.0 | 24.723 | 0.72 | 0.470 | 0.32i | 3.565 | 22.12 | −59.28 | −228.15 | −437.09 | yes |
| −1.0 | 24.975 | 0.18 | 0.227 | 0.33i | 3.521 | 21.84 | −60.34 | −230.22 | −440.17 | yes |
| 0.0 | 25.227 | 0.00 | 0.000 | 0.35i | 3.478 | 21.58 | −61.35 | −232.16 | −443.06 | yes |
| 1.0 | 25.480 | 0.17 | −0.212 | 0.36i | 3.435 | 21.31 | −62.48 | −234.38 | −446.37 | yes |
| 2.0 | 25.732 | 0.66 | −0.409 | 0.38i | 3.394 | 21.06 | −63.58 | −236.53 | −449.58 | yes |
| 3.5 | 26.110 | 1.95 | −0.656 | 0.39i | 3.338 | 20.71 | −65.13 | −239.56 | −454.10 | yes |
| 5.0 | 26.489 | 3.55 | −0.750 | 0.39i | 3.304 | 20.50 | −65.76 | −240.77 | −455.91 | no |
| 7.0 | 26.993 | 5.92 | −0.963 | 0.37i | 3.247 | 20.14 | −66.79 | −242.78 | −458.92 | no |
| 9.5 | 27.624 | 10.44 | −1.320 | 0.36i | 3.153 | 19.56 | −69.85 | −248.79 | −467.90 | no |

Modes that are imaginary or under 0.1 THz are left out of the sums, and take their entropy with them. So the fit uses the longest run of volumes round the static one in which a real lowest mode keeps a third of its frequency, the share that is left out changes by under 0.05%, the cell relaxed, and the results lie on smooth curves.

The static energy is fitted by a third-order Birch–Murnaghan curve, which gives the calculated pressures within 0.03 GPa, and the phonons' free energy by a parabola, which misses it at 300 K by at most 0.055 meV per atom. Their sum F is least at the equilibrium volume. There B = V·∂²F/∂V², α = (∂s/∂V)/B with s the entropy, and Cp = Cv + T·V·B·α².

| T (K) | Volume (Å³/atom) | B (GPa) | α volume (10⁻⁶/K) | The same to first order | Cp (J/(K mol of atoms)) |
| --- | --- | --- | --- | --- | --- |
| 0 | 25.4198 | 21.4 | 0.0 | 0.0 | 0.000 |
| 50 | 25.4604 | 21.1 | 60.4 | 58.2 | 12.812 |
| 75 | 25.5045 | 20.8 | 76.2 | 72.7 | 16.947 |
| 100 | 25.5566 | 20.5 | 86.9 | 81.9 | 19.603 |
| 125 | 25.6149 | 20.1 | 94.4 | 87.8 | 21.316 |
| 150 | 25.6772 | 19.8 | 100.0 | 91.5 | 22.465 |
| 200 | 25.8114 | 19.1 | 108.2 | 95.8 | 23.876 |
| 250 | 25.9557 | 18.4 | 114.8 | 98.0 | 24.728 |

By 300 K the least free energy has left the volumes in the fit, and no value is given.

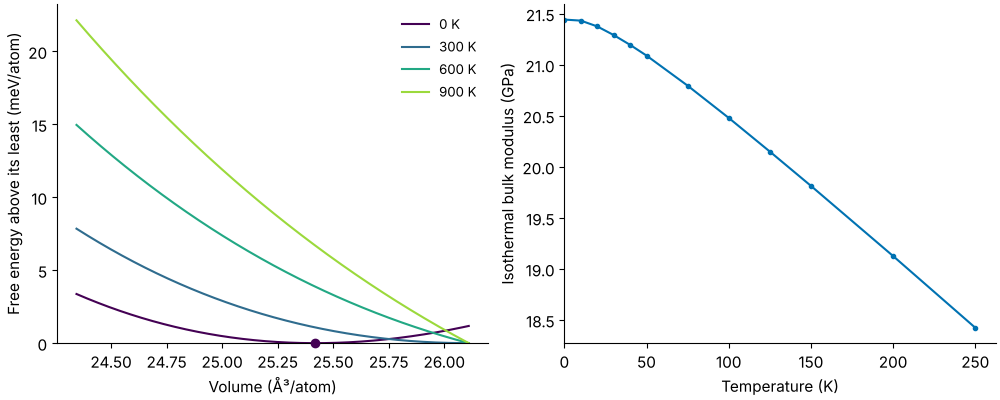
The fitted quasi-harmonic free energy of S117 against volume, each curve measured from its own lowest value, with a dot on each minimum that lies inside the range (left). The bulk modulus is the curvature at the minimum (right).

#### Error bars

A repeat of S117 in a supercell of 216 atoms had atoms that moved by 0.36 Å under one sign of the xy strain and 0.02 Å under the other, and so fell into another minimum, so it gives no value, and the results are sensitive to those settings.

The route over volume ends at 250 K, so the two theories' difference there is carried to 300 K in proportion to the temperature.

| Value | Source | Arithmetic | Change |
| --- | --- | --- | --- |
| Volume expansion, first order (10⁻⁶/K) | the two theories | (114.77 − 98.00) × 300/250 | 20.12 |
| Grüneisen parameter, αBV/Cv | the two theories | 20.12 × 0.0139, which is BV/Cv in 10⁶ K | 0.28 |
| Cp (J/(K mol of atoms)) | the expansion's bar | 2 × 20.12/99.26 × 1.02, which is Cp − Cv | 0.41 |

A value's bar is the root of the sum of the squares of its changes, and at least one in the last place that is printed.

### The polymorph's values

| At 300 K | Value | Error bar | The bar covers |
| --- | --- | --- | --- |
| Volume expansion, first order (10⁻⁶/K) | 99.3 | ±20.1 | the two theories |
| Grüneisen parameter, αBV/Cv | 1.38 | ±0.28 | the two theories |
| Cp (J/(K mol of atoms)) | 25.08 | ±0.41 | the expansion's bar |
| Vibrational entropy (J/(K mol of atoms)) | 45.53 | not calculated | nothing |
| Static bulk modulus (GPa) | 22.0 | not calculated | nothing |
| Cp (J/(g K)) | 0.339 | ±0.006 | the expansion's bar |
| Debye temperature of the hot limit, from the mean square frequency (K) | 254 | not calculated | nothing |

The linear expansion of S117 at 300 K, to first order and in 10⁻⁶/K, is:

| Run | Along a | Along b | Along c | Least principal value | Middle | Greatest |
| --- | --- | --- | --- | --- | --- | --- |
| Main | 36.9 | 30.7 | 31.8 | 25.9 | 30.5 | 42.9 |

As a test, six supercells were drawn from the harmonic phonons' own distribution of displacements, with zero-point motion. This is the rms force that the harmonic constants miss in them, as a share of the whole, at the first of 100, 300 and 600 K where it passes 40%. A large share need not shift an element's mean frequency much.

| T (K) | All atoms of S117 | F | Br | Rb | Ag | Cs |
| --- | --- | --- | --- | --- | --- | --- |
| 300 | 57% | 41% | 70% | 40% | 71% | 39% |

No bar covers anharmonicity beyond the quasi-harmonic level or the functional's error. A repeat of S117 in a supercell of 216 atoms had atoms that moved by 0.36 Å under one sign of the xy strain and 0.02 Å under the other, and so fell into another minimum, so it gives no value, and the results are sensitive to those settings. With the force constants interpolated between the supercell's own wave vectors, S117 has imaginary modes down to 0.42i THz, which are left out of any sum that meets them. At q = (0, 1/2, 0) in the conventional cell's reciprocal axes, interpolation gives 0.42i THz, and a supercell that holds that wave vector gives 0.21 THz. So that mode is an artefact of the interpolation. False softness tends to overstate the atoms' thermal motion, and makes other values that hang on the lowest modes less sure. In S117 57% of the rms force at 300 K isn't harmonic, so its values at that temperature and above are rough. No separate long-range electric term is added to the phonons, so the splitting of longitudinal from transverse optical modes is missing at Γ and rough near it. Values above room temperature assume that the phase survives.

## Thermal conductivity of the lattice of polymorph S117

The phonons here are calculated in the learned interatomic potential that was used for the structure search.

Phonons carry heat in two ways. Each mode travels as a particle until it is scattered, which gives κ = Σ c·v·v·τ/V from its heat capacity c, group velocity v and lifetime τ. Where branches lie closer together than their widths, heat also passes between them like a wave. That second part, the coherence, comes from the terms of the Green–Kubo formula that join two different branches at one wave vector, each weighted by a Lorentzian of their difference in frequency with the sum of their widths. It is negligible in simple crystals, but its share grows with temperature, and it can dominate in large or soft cells. Both need the modes' widths, and so the cubic part of the energy.

### Polymorph S117

The structure (54 atoms in the primitive cell) is at rest in the potential, and its harmonic constants come from a supercell of 324 atoms.

#### How anharmonic it is

Six supercells were drawn at each temperature from the harmonic phonons' own distribution of displacements, with zero-point motion and without modes under 0.3 THz. The measure is the rms of the force that the harmonic constants miss, over the rms of the whole force. Perturbation theory is taken here to be rough where that passes 0.4.

| T (K) | All atoms | F | Br | Rb | Ag | Cs |
| --- | --- | --- | --- | --- | --- | --- |
| 100 | 0.268 | 0.243 | 0.300 | 0.247 | 0.317 | 0.234 |
| 300 | 0.569 | 0.405 | 0.696 | 0.403 | 0.707 | 0.388 |
| 600 | 0.712 | 0.531 | 0.835 | 0.516 | 0.815 | 0.549 |

#### Third-order force constants

Each atom of the primitive cell was moved by ±0.03 Å along each axis, together with each atom within 6.40 Å of it, in a supercell of 216 atoms. That took 85,536 supercells. From the force F on a third atom, Φ = −[F(+,+) − F(+,−) − F(−,+) + F(−,−)]/(4h²), where h is the step. The constants were kept for the 50,760 ordered sets of three atoms, the first in the primitive cell, that all lie within that range of one another. They should not depend on the order of the three, and averaging over the orders changed them by 1.80%. They should also sum to zero over any one atom, since moving the whole crystal costs nothing. The cut-off breaks that rule slightly, and restoring it changed them by 0.97%.

#### Widths

A mode decays into two others, or merges with one, at a rate given by the golden rule, and its width is that rate over 2π. The sum runs over a mesh of 78 wave vectors, of which 40 are distinct, with tetrahedra for the conservation of energy. Natural isotopes add a width that doesn't depend on temperature. Widths here are full widths in THz, and a lifetime is τ = 1/(2π × width). These are the optical modes at Γ. The rule fails for a mode that is wider than its frequency, and overstates the isotopes' width in a flat branch. No separate long-range electric term is added to the phonons, so the splitting of longitudinal from transverse optical modes is missing at Γ and rough near it.

| Mode | THz | Width at 100 K | 300 K | 600 K | From isotopes | Lifetime at 300 K (ps) |
| --- | --- | --- | --- | --- | --- | --- |
| 4 | 0.34 | 0.2036 | overdamped | overdamped | 0.0000 | overdamped |
| 5 | 0.48 | 0.0242 | 0.0778 | 0.1567 | 0.0000 | 2.05 |
| 6 | 0.52 | 0.0423 | 0.1341 | 0.2699 | 0.0000 | 1.19 |
| 7 | 0.56 | 0.0118 | 0.0373 | 0.0749 | 0.0000 | 4.27 |
| 8 | 0.59 | 0.0385 | 0.1193 | 0.2393 | 0.0000 | 1.33 |
| 9 | 0.61 | 0.0343 | 0.1061 | 0.2129 | 0.0000 | 1.50 |
| 10 | 0.64 | 0.0286 | 0.0896 | 0.1801 | 0.0000 | 1.78 |
| 11 | 0.69 | 0.0405 | 0.1271 | 0.2555 | 0.0000 | 1.25 |
| 12 | 0.70 | 0.0142 | 0.0478 | 0.0969 | 0.0000 | 3.33 |
| 13 | 0.73 | 0.0812 | 0.2491 | 0.4994 | 0.0000 | 0.639 |
| 14 | 0.73 | 0.0625 | 0.1943 | 0.3900 | 0.0000 | 0.819 |
| 15 | 0.78 | 0.0244 | 0.0771 | 0.1551 | 0.0000 | 2.06 |
| 16 | 0.78 | 0.0252 | 0.0796 | 0.1600 | 0.0000 | 2.00 |
| 17 | 0.80 | 0.0439 | 0.1387 | 0.2788 | 0.0001 | 1.15 |
| 18 | 0.81 | 0.0270 | 0.0850 | 0.1709 | 0.0001 | 1.87 |
| 19 | 0.85 | 0.0447 | 0.1407 | 0.2828 | 0.0001 | 1.13 |
| 20 | 0.91 | 0.0447 | 0.1401 | 0.2817 | 0.0001 | 1.14 |
| 21 | 0.91 | 0.0310 | 0.0983 | 0.1979 | 0.0001 | 1.62 |
| 22 | 0.94 | 0.0299 | 0.0954 | 0.1921 | 0.0000 | 1.67 |
| 23 | 0.98 | 0.0585 | 0.1848 | 0.3715 | 0.0000 | 0.861 |
| 24 | 1.02 | 0.0301 | 0.0945 | 0.1900 | 0.0000 | 1.68 |
| 25 | 1.04 | 0.0284 | 0.0897 | 0.1803 | 0.0000 | 1.77 |
| 26 | 1.05 | 0.0537 | 0.1692 | 0.3401 | 0.0001 | 0.940 |
| 27 | 1.09 | 0.0293 | 0.0974 | 0.1971 | 0.0000 | 1.63 |
| 28 | 1.11 | 0.0367 | 0.1224 | 0.2477 | 0.0000 | 1.30 |
| 29 | 1.12 | 0.0083 | 0.0290 | 0.0590 | 0.0000 | 5.49 |
| 30 | 1.13 | 0.0150 | 0.0486 | 0.0981 | 0.0000 | 3.27 |
| 31 | 1.14 | 0.0276 | 0.0887 | 0.1788 | 0.0000 | 1.79 |
| 32 | 1.14 | 0.0211 | 0.0686 | 0.1385 | 0.0000 | 2.32 |
| 33 | 1.20 | 0.0698 | 0.2185 | 0.4390 | 0.0000 | 0.728 |
| 34 | 1.21 | 0.1022 | 0.3165 | 0.6352 | 0.0001 | 0.503 |
| 35 | 1.26 | 0.0390 | 0.1258 | 0.2537 | 0.0001 | 1.26 |
| 36 | 1.27 | 0.0242 | 0.0823 | 0.1671 | 0.0001 | 1.93 |
| 37 | 1.32 | 0.0760 | 0.2356 | 0.4728 | 0.0001 | 0.675 |
| 38 | 1.33 | 0.0890 | 0.2752 | 0.5523 | 0.0001 | 0.578 |
| 39 | 1.35 | 0.0829 | 0.2565 | 0.5148 | 0.0001 | 0.620 |
| 40 | 1.37 | 0.0583 | 0.1848 | 0.3720 | 0.0001 | 0.861 |
| 41 | 1.38 | 0.0398 | 0.1439 | 0.2940 | 0.0000 | 1.11 |
| 42 | 1.38 | 0.0373 | 0.1441 | 0.2964 | 0.0000 | 1.10 |
| 43 | 1.40 | 0.0318 | 0.1057 | 0.2140 | 0.0001 | 1.50 |
| 44 | 1.41 | 0.0350 | 0.1092 | 0.2194 | 0.0001 | 1.46 |
| 45 | 1.42 | 0.0372 | 0.1197 | 0.2413 | 0.0001 | 1.33 |
| 46 | 1.42 | 0.0531 | 0.1679 | 0.3378 | 0.0001 | 0.947 |
| 47 | 1.50 | 0.2395 | 0.7349 | 1.4733 | 0.0003 | 0.216 |
| 48 | 1.51 | 0.1096 | 0.3387 | 0.6798 | 0.0002 | 0.470 |
| 49 | 1.54 | 0.0552 | 0.2142 | 0.4409 | 0.0000 | 0.743 |
| 50 | 1.55 | 0.0439 | 0.1882 | 0.3910 | 0.0000 | 0.846 |
| 51 | 1.55 | 0.1018 | 0.3131 | 0.6282 | 0.0001 | 0.508 |
| 52 | 1.60 | 0.0616 | 0.2016 | 0.4076 | 0.0001 | 0.789 |
| 53 | 1.62 | 0.0321 | 0.1265 | 0.2611 | 0.0002 | 1.26 |
| 54 | 1.63 | 0.0437 | 0.1581 | 0.3233 | 0.0001 | 1.01 |
| 55 | 1.64 | 0.0339 | 0.1121 | 0.2268 | 0.0002 | 1.42 |
| 56 | 1.64 | 0.0298 | 0.0927 | 0.1861 | 0.0001 | 1.71 |
| 57 | 1.66 | 0.0300 | 0.0938 | 0.1885 | 0.0001 | 1.69 |
| 58 | 1.77 | 0.0645 | 0.1961 | 0.3928 | 0.0002 | 0.811 |
| 59 | 1.77 | 0.0735 | 0.2235 | 0.4477 | 0.0002 | 0.711 |
| 60 | 1.79 | 0.1268 | 0.3828 | 0.7662 | 0.0004 | 0.415 |
| 61 | 1.81 | 0.1210 | 0.3652 | 0.7309 | 0.0004 | 0.435 |
| 62 | 1.84 | 0.1196 | 0.3607 | 0.7219 | 0.0005 | 0.441 |
| 63 | 1.84 | 0.1294 | 0.3903 | 0.7811 | 0.0004 | 0.407 |
| 64 | 1.87 | 0.1387 | 0.4174 | 0.8352 | 0.0005 | 0.381 |
| 65 | 1.89 | 0.0528 | 0.1612 | 0.3232 | 0.0003 | 0.986 |
| 66 | 1.89 | 0.0465 | 0.1425 | 0.2856 | 0.0003 | 1.12 |
| 67 | 1.97 | 0.0452 | 0.1448 | 0.2921 | 0.0003 | 1.10 |
| 68 | 1.97 | 0.0213 | 0.0733 | 0.1490 | 0.0003 | 2.16 |
| 69 | 2.00 | 0.3877 | 1.1636 | overdamped | 0.0004 | 0.137 |
| 70 | 2.09 | 0.0815 | 0.2485 | 0.4980 | 0.0003 | 0.640 |
| 71 | 2.09 | 0.0717 | 0.2166 | 0.4336 | 0.0003 | 0.734 |
| 72 | 2.17 | 0.0236 | 0.0827 | 0.1684 | 0.0006 | 1.91 |
| 73 | 2.18 | 0.0216 | 0.0773 | 0.1577 | 0.0006 | 2.04 |
| 74 | 2.19 | 0.0376 | 0.1155 | 0.2317 | 0.0003 | 1.37 |
| 75 | 2.22 | 0.0870 | 0.2630 | 0.5266 | 0.0004 | 0.604 |
| 76 | 2.29 | 0.0273 | 0.0890 | 0.1800 | 0.0004 | 1.78 |
| 77 | 2.29 | 0.0332 | 0.1064 | 0.2146 | 0.0005 | 1.49 |
| 78 | 2.79 | 0.1751 | 0.5273 | 1.0552 | 0.0016 | 0.301 |
| 79 | 2.88 | 0.0567 | 0.1747 | 0.3506 | 0.0007 | 0.907 |
| 80 | 2.88 | 0.0553 | 0.1702 | 0.3415 | 0.0007 | 0.931 |
| 81 | 2.89 | 0.0610 | 0.1891 | 0.3798 | 0.0013 | 0.836 |
| 82 | 2.90 | 0.0691 | 0.2134 | 0.4282 | 0.0012 | 0.742 |
| 83 | 2.99 | 0.1015 | 0.3145 | 0.6313 | 0.0007 | 0.505 |
| 84 | 3.00 | 0.0974 | 0.3017 | 0.6057 | 0.0006 | 0.526 |
| 85 | 3.03 | 0.0769 | 0.2393 | 0.4805 | 0.0007 | 0.663 |
| 86 | 3.04 | 0.0834 | 0.2589 | 0.5197 | 0.0006 | 0.613 |
| 87 | 3.05 | 0.0492 | 0.1511 | 0.3033 | 0.0010 | 1.05 |
| 88 | 3.06 | 0.0667 | 0.2086 | 0.4193 | 0.0009 | 0.760 |
| 89 | 3.06 | 0.0589 | 0.1829 | 0.3673 | 0.0009 | 0.866 |
| 90 | 3.13 | 0.1535 | 0.4753 | 0.9538 | 0.0004 | 0.335 |
| 91 | 3.18 | 0.0476 | 0.1455 | 0.2919 | 0.0001 | 1.09 |
| 92 | 3.20 | 0.1008 | 0.3108 | 0.6235 | 0.0003 | 0.512 |
| 93 | 3.20 | 0.1872 | 0.5814 | 1.1673 | 0.0004 | 0.274 |
| 94 | 3.37 | 0.0586 | 0.1923 | 0.3885 | 0.0007 | 0.824 |
| 95 | 3.37 | 0.0598 | 0.1962 | 0.3965 | 0.0008 | 0.808 |
| 96 | 3.46 | 0.1904 | 0.5750 | 1.1511 | 0.0009 | 0.276 |
| 97 | 3.60 | 0.3723 | 1.1141 | 2.2282 | 0.0005 | 0.143 |
| 98 | 3.68 | 0.2995 | 0.9031 | 1.8077 | 0.0019 | 0.176 |
| 99 | 3.87 | 0.1624 | 0.4818 | 0.9630 | 0.0012 | 0.329 |
| 100 | 4.12 | 0.1100 | 0.3202 | 0.6388 | 0.0011 | 0.495 |
| 101 | 4.22 | 0.1091 | 0.3264 | 0.6531 | 0.0003 | 0.487 |
| 102 | 4.27 | 0.1033 | 0.3028 | 0.6045 | 0.0000 | 0.526 |
| 103 | 4.39 | 0.0686 | 0.2051 | 0.4104 | 0.0107 | 0.738 |
| 104 | 4.45 | 0.1292 | 0.3757 | 0.7493 | 0.0060 | 0.417 |
| 105 | 4.54 | 0.1146 | 0.3367 | 0.6723 | 0.0075 | 0.462 |
| 106 | 4.55 | 0.1029 | 0.3010 | 0.6008 | 0.0027 | 0.524 |
| 107 | 4.63 | 0.1050 | 0.3085 | 0.6160 | 0.0207 | 0.483 |
| 108 | 4.64 | 0.1112 | 0.3265 | 0.6518 | 0.0109 | 0.472 |
| 109 | 4.67 | 0.1752 | 0.5803 | 1.1729 | 0.0000 | 0.274 |
| 110 | 4.72 | 0.1764 | 0.5775 | 1.1660 | 0.0000 | 0.276 |
| 111 | 4.73 | 0.1695 | 0.5587 | 1.1288 | 0.0000 | 0.285 |
| 112 | 4.73 | 0.1647 | 0.5438 | 1.0988 | 0.0000 | 0.293 |
| 113 | 4.74 | 0.1585 | 0.5237 | 1.0584 | 0.0000 | 0.304 |
| 114 | 4.74 | 0.1615 | 0.5333 | 1.0776 | 0.0000 | 0.298 |
| 115 | 4.76 | 0.1539 | 0.5080 | 1.0265 | 0.0000 | 0.313 |
| 116 | 4.76 | 0.1533 | 0.5064 | 1.0234 | 0.0000 | 0.314 |
| 117 | 4.78 | 0.1587 | 0.5223 | 1.0549 | 0.0000 | 0.305 |
| 118 | 4.78 | 0.1591 | 0.5230 | 1.0563 | 0.0000 | 0.304 |
| 119 | 5.12 | 0.1522 | 0.4983 | 1.0064 | 0.0000 | 0.319 |
| 120 | 5.14 | 0.1506 | 0.4879 | 0.9845 | 0.0000 | 0.326 |
| 121 | 5.15 | 0.1264 | 0.4066 | 0.8200 | 0.0000 | 0.391 |
| 122 | 5.19 | 0.1313 | 0.4202 | 0.8470 | 0.0000 | 0.379 |
| 123 | 5.21 | 0.1215 | 0.3879 | 0.7817 | 0.0000 | 0.410 |
| 124 | 5.22 | 0.1214 | 0.3869 | 0.7795 | 0.0000 | 0.411 |
| 125 | 5.24 | 0.1072 | 0.3465 | 0.6991 | 0.0000 | 0.459 |
| 126 | 5.26 | 0.1077 | 0.3503 | 0.7071 | 0.0001 | 0.454 |
| 127 | 5.28 | 0.0947 | 0.3039 | 0.6126 | 0.0001 | 0.524 |
| 128 | 5.29 | 0.0955 | 0.3036 | 0.6115 | 0.0001 | 0.524 |
| 129 | 5.30 | 0.1112 | 0.3455 | 0.6942 | 0.0001 | 0.460 |
| 130 | 5.37 | 0.1096 | 0.3463 | 0.6971 | 0.0001 | 0.460 |
| 131 | 5.54 | 0.1246 | 0.3732 | 0.7468 | 0.0000 | 0.426 |
| 132 | 5.55 | 0.1261 | 0.3769 | 0.7541 | 0.0000 | 0.422 |
| 133 | 5.73 | 0.0925 | 0.2744 | 0.5485 | 0.0001 | 0.580 |
| 134 | 5.74 | 0.1047 | 0.3106 | 0.6209 | 0.0001 | 0.512 |
| 135 | 5.74 | 0.1125 | 0.3332 | 0.6660 | 0.0001 | 0.477 |
| 136 | 5.75 | 0.1290 | 0.3822 | 0.7640 | 0.0001 | 0.416 |
| 137 | 5.80 | 0.0871 | 0.2575 | 0.5147 | 0.0002 | 0.617 |
| 138 | 5.81 | 0.0891 | 0.2628 | 0.5251 | 0.0003 | 0.605 |
| 139 | 6.34 | 0.4572 | 1.2580 | 2.4939 | 0.0000 | 0.127 |
| 140 | 6.34 | 0.4557 | 1.2543 | 2.4866 | 0.0000 | 0.127 |
| 141 | 6.72 | 0.6603 | 1.7774 | 3.5143 | 0.0000 | 0.0895 |
| 142 | 6.72 | 0.6030 | 1.6230 | 3.2092 | 0.0000 | 0.0981 |
| 143 | 6.73 | 0.0962 | 0.2664 | 0.5284 | 0.0000 | 0.597 |
| 144 | 6.75 | 0.3326 | 0.8945 | 1.7684 | 0.0000 | 0.178 |
| 145 | 6.76 | 0.3397 | 0.9126 | 1.8039 | 0.0000 | 0.174 |
| 146 | 6.91 | 0.3268 | 0.9249 | 1.8398 | 0.0000 | 0.172 |
| 147 | 6.91 | 0.3118 | 0.8827 | 1.7560 | 0.0000 | 0.180 |
| 148 | 6.99 | 0.3340 | 0.9301 | 1.8465 | 0.0000 | 0.171 |
| 149 | 7.00 | 0.3059 | 0.8462 | 1.6785 | 0.0000 | 0.188 |
| 150 | 7.15 | 0.2089 | 0.5611 | 1.1090 | 0.0000 | 0.284 |
| 151 | 7.15 | 0.2181 | 0.5908 | 1.1690 | 0.0000 | 0.269 |
| 152 | 7.49 | 0.1515 | 0.3987 | 0.7861 | 0.0000 | 0.399 |
| 153 | 7.50 | 0.1496 | 0.3927 | 0.7740 | 0.0000 | 0.405 |
| 154 | 7.93 | 0.1248 | 0.3310 | 0.6533 | 0.0001 | 0.481 |
| 155 | 7.95 | 0.1272 | 0.3376 | 0.6664 | 0.0001 | 0.471 |
| 156 | 8.14 | 0.1488 | 0.3825 | 0.7519 | 0.0000 | 0.416 |
| 157 | 8.16 | 0.1471 | 0.3794 | 0.7461 | 0.0000 | 0.419 |
| 158 | 8.59 | 0.1469 | 0.3736 | 0.7333 | 0.0000 | 0.426 |
| 159 | 8.59 | 0.1382 | 0.3517 | 0.6904 | 0.0000 | 0.452 |
| 160 | 8.83 | 0.1383 | 0.3595 | 0.7073 | 0.0000 | 0.443 |
| 161 | 9.13 | 0.2147 | 0.5575 | 1.0963 | 0.0000 | 0.285 |
| 162 | 9.16 | 0.2271 | 0.5827 | 1.1443 | 0.0000 | 0.273 |

Over the whole mesh at 300 K, with the branches numbered by frequency and the means weighted by heat capacity:

| Branch | Mean THz | Heat capacity (kJ/(m³ K)) | Mean speed (km/s) | Mean width (THz) | Particle conductivity (mW/(m K)) |
| --- | --- | --- | --- | --- | --- |
| 1 | 0.60 | 9.2 | 0.928 | 0.1129 | 18.8 |
| 2 | 0.66 | 9.5 | 0.786 | 0.0944 | 12.7 |
| 3 | 0.68 | 10.0 | 0.607 | 0.1132 | 5.9 |
| 4 | 0.70 | 10.1 | 0.675 | 0.1060 | 13.4 |
| 5 | 0.74 | 10.1 | 0.513 | 0.1393 | 3.5 |
| 6 | 0.77 | 10.1 | 0.525 | 0.1096 | 2.7 |
| 7 | 0.79 | 10.1 | 0.431 | 0.1130 | 2.1 |
| 8 | 0.82 | 10.1 | 0.475 | 0.1169 | 2.1 |
| 9 | 0.85 | 10.1 | 0.409 | 0.1109 | 1.5 |
| 10 | 0.88 | 10.1 | 0.422 | 0.1140 | 1.7 |
| 11 | 0.91 | 10.1 | 0.428 | 0.1099 | 1.4 |
| 12 | 0.93 | 10.1 | 0.417 | 0.1136 | 1.5 |
| 13 | 0.96 | 10.1 | 0.440 | 0.1052 | 1.5 |
| 14 | 0.98 | 10.1 | 0.451 | 0.1060 | 2.3 |
| 15 | 1.00 | 10.1 | 0.464 | 0.1013 | 1.8 |
| 16 | 1.02 | 10.1 | 0.381 | 0.1182 | 1.2 |
| 17 | 1.05 | 10.1 | 0.364 | 0.1275 | 1.2 |
| 18 | 1.07 | 10.1 | 0.406 | 0.1284 | 1.6 |
| 19 | 1.11 | 10.1 | 0.440 | 0.1477 | 1.6 |
| 20 | 1.15 | 10.1 | 0.479 | 0.1406 | 1.4 |
| 21 | 1.18 | 10.1 | 0.499 | 0.1484 | 2.1 |
| 22 | 1.22 | 10.1 | 0.482 | 0.1688 | 1.4 |
| 23 | 1.25 | 10.1 | 0.431 | 0.1431 | 1.3 |
| 24 | 1.27 | 10.1 | 0.422 | 0.1525 | 0.9 |
| 25 | 1.30 | 10.1 | 0.478 | 0.1525 | 1.7 |
| 26 | 1.32 | 10.1 | 0.480 | 0.1441 | 1.9 |
| 27 | 1.35 | 10.1 | 0.447 | 0.1227 | 1.6 |
| 28 | 1.36 | 10.1 | 0.411 | 0.1379 | 1.2 |
| 29 | 1.38 | 10.1 | 0.361 | 0.1266 | 1.0 |
| 30 | 1.40 | 10.1 | 0.328 | 0.1304 | 0.7 |
| 31 | 1.41 | 10.1 | 0.348 | 0.1298 | 0.8 |
| 32 | 1.43 | 10.1 | 0.409 | 0.1355 | 1.6 |
| 33 | 1.44 | 10.1 | 0.367 | 0.1457 | 0.7 |
| 34 | 1.46 | 10.1 | 0.373 | 0.1431 | 0.9 |
| 35 | 1.47 | 10.1 | 0.362 | 0.1382 | 1.1 |
| 36 | 1.49 | 10.1 | 0.352 | 0.1550 | 0.7 |
| 37 | 1.51 | 10.1 | 0.370 | 0.1507 | 1.0 |
| 38 | 1.53 | 10.1 | 0.459 | 0.1516 | 1.3 |
| 39 | 1.55 | 10.1 | 0.406 | 0.1564 | 0.9 |
| 40 | 1.58 | 10.1 | 0.551 | 0.1429 | 2.3 |
| 41 | 1.61 | 10.1 | 0.575 | 0.1654 | 2.2 |
| 42 | 1.63 | 10.1 | 0.555 | 0.1469 | 2.7 |
| 43 | 1.66 | 10.1 | 0.542 | 0.1521 | 2.3 |
| 44 | 1.68 | 10.1 | 0.599 | 0.1325 | 2.9 |
| 45 | 1.71 | 10.1 | 0.596 | 0.1426 | 2.1 |
| 46 | 1.73 | 10.1 | 0.665 | 0.1384 | 4.0 |
| 47 | 1.76 | 10.1 | 0.598 | 0.1674 | 2.4 |
| 48 | 1.79 | 10.1 | 0.670 | 0.1348 | 3.8 |
| 49 | 1.82 | 10.1 | 0.577 | 0.1573 | 2.1 |
| 50 | 1.84 | 10.1 | 0.617 | 0.1640 | 2.8 |
| 51 | 1.86 | 10.1 | 0.571 | 0.1502 | 2.2 |
| 52 | 1.89 | 10.1 | 0.527 | 0.1337 | 1.6 |
| 53 | 1.91 | 10.1 | 0.527 | 0.1583 | 1.4 |
| 54 | 1.93 | 10.1 | 0.578 | 0.1534 | 2.0 |
| 55 | 1.95 | 10.1 | 0.656 | 0.1577 | 2.0 |
| 56 | 1.97 | 10.1 | 0.595 | 0.1916 | 2.0 |
| 57 | 2.00 | 10.0 | 0.616 | 0.1522 | 2.1 |
| 58 | 2.02 | 10.0 | 0.564 | 0.1944 | 1.5 |
| 59 | 2.04 | 10.0 | 0.545 | 0.2710 | 1.1 |
| 60 | 2.07 | 10.0 | 0.481 | 0.2705 | 1.0 |
| 61 | 2.09 | 10.0 | 0.545 | 0.2971 | 1.6 |
| 62 | 2.11 | 10.0 | 0.447 | 0.3470 | 0.5 |
| 63 | 2.13 | 10.0 | 0.470 | 0.3372 | 0.5 |
| 64 | 2.15 | 10.0 | 0.436 | 0.3176 | 0.5 |
| 65 | 2.17 | 10.0 | 0.432 | 0.3148 | 0.5 |
| 66 | 2.19 | 10.0 | 0.439 | 0.2845 | 0.7 |
| 67 | 2.23 | 10.0 | 0.517 | 0.2888 | 1.2 |
| 68 | 2.25 | 10.0 | 0.531 | 0.3087 | 1.1 |
| 69 | 2.27 | 10.0 | 0.442 | 0.3492 | 0.5 |
| 70 | 2.30 | 10.0 | 0.516 | 0.2608 | 1.3 |
| 71 | 2.33 | 10.0 | 0.390 | 0.2587 | 0.5 |
| 72 | 2.36 | 10.0 | 0.523 | 0.2752 | 1.1 |
| 73 | 2.43 | 10.0 | 0.625 | 0.2312 | 1.6 |
| 74 | 2.46 | 10.0 | 0.710 | 0.2174 | 2.0 |
| 75 | 2.50 | 10.0 | 0.707 | 0.3088 | 2.2 |
| 76 | 2.56 | 10.0 | 0.933 | 0.1628 | 4.9 |
| 77 | 2.67 | 10.0 | 0.809 | 0.2072 | 4.5 |
| 78 | 2.77 | 10.0 | 0.543 | 0.2636 | 1.3 |
| 79 | 2.81 | 10.0 | 0.553 | 0.2433 | 1.3 |
| 80 | 2.85 | 10.0 | 0.495 | 0.2015 | 1.2 |
| 81 | 2.88 | 10.0 | 0.519 | 0.1946 | 1.0 |
| 82 | 2.90 | 10.0 | 0.412 | 0.2132 | 0.6 |
| 83 | 2.93 | 10.0 | 0.471 | 0.2289 | 0.7 |
| 84 | 2.95 | 9.9 | 0.400 | 0.2213 | 0.6 |
| 85 | 2.98 | 9.9 | 0.453 | 0.2131 | 0.7 |
| 86 | 3.01 | 9.9 | 0.431 | 0.2287 | 0.7 |
| 87 | 3.03 | 9.9 | 0.436 | 0.2455 | 0.6 |
| 88 | 3.06 | 9.9 | 0.409 | 0.2270 | 0.5 |
| 89 | 3.08 | 9.9 | 0.465 | 0.2485 | 0.8 |
| 90 | 3.12 | 9.9 | 0.373 | 0.2570 | 0.5 |
| 91 | 3.16 | 9.9 | 0.487 | 0.2433 | 1.0 |
| 92 | 3.26 | 9.9 | 0.679 | 0.3463 | 1.1 |
| 93 | 3.31 | 9.9 | 0.628 | 0.5182 | 0.6 |
| 94 | 3.40 | 9.9 | 0.812 | 0.5240 | 0.9 |
| 95 | 3.51 | 9.9 | 0.690 | 0.5085 | 0.6 |
| 96 | 3.64 | 9.9 | 0.473 | 0.5212 | 0.3 |
| 97 | 3.76 | 9.8 | 0.547 | 0.7425 | 0.6 |
| 98 | 3.82 | 9.8 | 0.525 | 0.6424 | 0.4 |
| 99 | 3.92 | 9.8 | 0.519 | 0.3916 | 0.6 |
| 100 | 4.01 | 9.8 | 0.558 | 0.4516 | 0.6 |
| 101 | 4.10 | 9.8 | 0.350 | 0.6687 | 0.2 |
| 102 | 4.38 | 9.7 | 0.260 | 0.3803 | 0.1 |
| 103 | 4.43 | 9.7 | 0.119 | 0.3323 | 0.0 |
| 104 | 4.46 | 9.7 | 0.195 | 0.4167 | 0.1 |
| 105 | 4.53 | 9.7 | 0.060 | 0.3464 | 0.0 |
| 106 | 4.56 | 9.7 | 0.093 | 0.3756 | 0.0 |
| 107 | 4.64 | 9.7 | 0.043 | 0.3657 | 0.0 |
| 108 | 4.66 | 9.7 | 0.073 | 0.3758 | 0.0 |
| 109 | 4.71 | 9.7 | 0.236 | 0.5052 | 0.1 |
| 110 | 4.76 | 9.7 | 0.310 | 0.5349 | 0.1 |
| 111 | 4.80 | 9.7 | 0.389 | 0.5708 | 0.2 |
| 112 | 4.85 | 9.6 | 0.429 | 0.5510 | 0.2 |
| 113 | 4.90 | 9.6 | 0.410 | 0.5365 | 0.2 |
| 114 | 4.93 | 9.6 | 0.351 | 0.5163 | 0.1 |
| 115 | 4.95 | 9.6 | 0.300 | 0.5632 | 0.1 |
| 116 | 4.97 | 9.6 | 0.285 | 0.5895 | 0.1 |
| 117 | 4.99 | 9.6 | 0.289 | 0.5971 | 0.1 |
| 118 | 5.13 | 9.6 | 0.397 | 0.4859 | 0.4 |
| 119 | 5.18 | 9.6 | 0.428 | 0.4494 | 0.3 |
| 120 | 5.24 | 9.6 | 0.321 | 0.3875 | 0.2 |
| 121 | 5.28 | 9.6 | 0.361 | 0.3659 | 0.2 |
| 122 | 5.30 | 9.5 | 0.405 | 0.3732 | 0.3 |
| 123 | 5.34 | 9.5 | 0.430 | 0.3494 | 0.4 |
| 124 | 5.36 | 9.5 | 0.447 | 0.3338 | 0.4 |
| 125 | 5.39 | 9.5 | 0.332 | 0.3265 | 0.2 |
| 126 | 5.42 | 9.5 | 0.336 | 0.3334 | 0.2 |
| 127 | 5.46 | 9.5 | 0.367 | 0.3155 | 0.3 |
| 128 | 5.49 | 9.5 | 0.504 | 0.3223 | 0.5 |
| 129 | 5.51 | 9.5 | 0.527 | 0.3394 | 0.6 |
| 130 | 5.55 | 9.5 | 0.420 | 0.3171 | 0.5 |
| 131 | 5.60 | 9.5 | 0.512 | 0.3312 | 0.7 |
| 132 | 5.64 | 9.5 | 0.401 | 0.3329 | 0.4 |
| 133 | 5.70 | 9.5 | 0.499 | 0.3651 | 0.5 |
| 134 | 5.74 | 9.5 | 0.404 | 0.3325 | 0.5 |
| 135 | 5.78 | 9.4 | 0.273 | 0.3283 | 0.2 |
| 136 | 5.85 | 9.4 | 0.854 | 0.4765 | 1.1 |
| 137 | 5.88 | 9.4 | 0.844 | 0.4964 | 0.9 |
| 138 | 5.96 | 9.4 | 1.199 | 0.6349 | 1.7 |
| 139 | 6.04 | 9.4 | 0.978 | 0.7843 | 0.8 |
| 140 | 6.17 | 9.3 | 1.320 | 0.9753 | 1.1 |
| 141 | 6.32 | 9.3 | 1.184 | 1.0199 | 0.9 |
| 142 | 6.37 | 9.3 | 0.823 | 0.8634 | 0.6 |
| 143 | 6.40 | 9.3 | 0.870 | 0.8302 | 0.6 |
| 144 | 6.45 | 9.3 | 0.720 | 0.7982 | 0.6 |
| 145 | 6.54 | 9.3 | 0.743 | 0.4957 | 0.9 |
| 146 | 6.61 | 9.2 | 0.939 | 0.7551 | 0.9 |
| 147 | 6.63 | 9.2 | 0.910 | 0.6998 | 0.9 |
| 148 | 6.71 | 9.2 | 0.833 | 0.7318 | 0.7 |
| 149 | 6.74 | 9.2 | 0.853 | 0.8178 | 0.7 |
| 150 | 6.82 | 9.2 | 0.897 | 0.8533 | 1.2 |
| 151 | 6.90 | 9.2 | 1.174 | 0.5867 | 2.1 |
| 152 | 7.08 | 9.1 | 1.014 | 0.6880 | 1.1 |
| 153 | 7.17 | 9.1 | 0.682 | 0.6598 | 0.6 |
| 154 | 7.84 | 8.9 | 0.196 | 0.3797 | 0.1 |
| 155 | 7.88 | 8.9 | 0.250 | 0.3681 | 0.1 |
| 156 | 7.93 | 8.9 | 0.379 | 0.3596 | 0.3 |
| 157 | 8.02 | 8.9 | 0.673 | 0.3533 | 1.1 |
| 158 | 8.12 | 8.8 | 0.799 | 0.3392 | 1.3 |
| 159 | 8.25 | 8.8 | 1.012 | 0.3477 | 2.0 |
| 160 | 8.33 | 8.8 | 0.931 | 0.3501 | 1.5 |
| 161 | 8.44 | 8.7 | 1.051 | 0.4062 | 1.6 |
| 162 | 8.53 | 8.7 | 1.077 | 0.4104 | 1.6 |

The heat capacity comes to 1.58 MJ/(m³ K), and the last column to 0.227 W/(m K). The mean mode moves at 0.53 km/s and has a width of 0.32 THz, against a mean spacing between branches of 9.23/162 = 0.057 THz. Weighted by the particle conductivity, the median speed is 1.13 km/s, the median lifetime 1.5 ps and the median mean free path 1.5 nm.

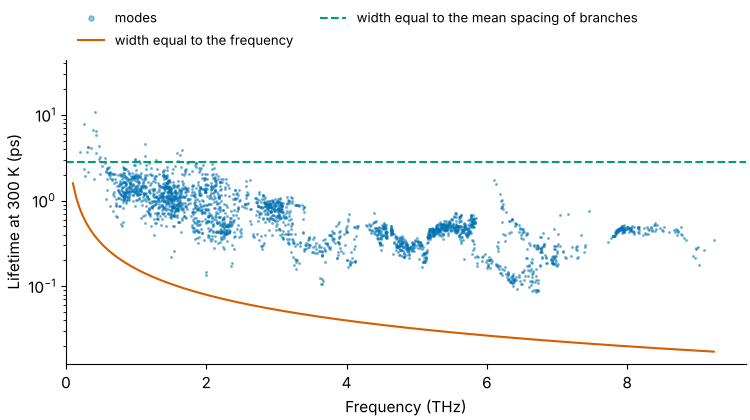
The lifetimes at 300 K of 2,500 modes of S117, picked at random from the mesh's distinct wave vectors. Modes below the dashed line overlap their neighbours, as do some above it where branches crowd. Below the solid line a mode would hardly oscillate, and none of those drawn lies there.

#### The conductivity

Conductivities are in W/(m K). x, y and z are the Cartesian axes in which the conventional cell's unit vectors are a = (1.000, −0.001, −0.001), b = (0.000, 1.000, 0.000), c = (0.002, 0.183, 0.983).

| T (K) | xx | yy | zz | yz | xz | xy | Mean as particles | Mean between branches | Mean in total | Width ÷ frequency, capped at 100%, mean by heat capacity |
| --- | --- | --- | --- | --- | --- | --- | --- | --- | --- | --- |
| 50 | 2.366 | 1.165 | 0.896 | −0.540 | −0.016 | 0.015 | 1.195 | 0.280 | 1.476 | 1.6% |
| 100 | 1.399 | 0.814 | 0.662 | −0.405 | −0.009 | 0.008 | 0.637 | 0.321 | 0.958 | 3.4% |
| 150 | 1.043 | 0.655 | 0.553 | −0.317 | −0.005 | 0.005 | 0.439 | 0.311 | 0.750 | 5.1% |
| 200 | 0.853 | 0.561 | 0.485 | −0.262 | −0.003 | 0.003 | 0.335 | 0.298 | 0.633 | 6.8% |
| 300 | 0.655 | 0.457 | 0.407 | −0.197 | −0.001 | 0.001 | 0.227 | 0.279 | 0.506 | 10.2% |
| 400 | 0.551 | 0.401 | 0.364 | −0.159 | −0.001 | 0.000 | 0.171 | 0.267 | 0.439 | 13.6% |
| 500 | 0.488 | 0.366 | 0.336 | −0.135 | 0.000 | 0.000 | 0.137 | 0.259 | 0.397 | 17.0% |
| 600 | 0.444 | 0.342 | 0.317 | −0.118 | 0.000 | 0.000 | 0.115 | 0.253 | 0.368 | 20.3% |
| 750 | 0.400 | 0.318 | 0.298 | −0.099 | 0.000 | 0.000 | 0.092 | 0.247 | 0.339 | 25.4% |
| 900 | 0.369 | 0.301 | 0.284 | −0.085 | 0.000 | 0.000 | 0.077 | 0.241 | 0.318 | 30.4% |

At 300 K the principal values are 0.234, 0.630 and 0.655, and the terms between branches give 55% of the mean. From 300 to 600 K the mean goes as T to the power −0.46, where particles with a classical heat capacity would give −1. The value at 50 K hangs on few modes, and is the least sure.

With the heat capacity C, the mean conductivity gives the diffusivity κ/C, which sets how fast a change of temperature spreads, and the effusivity √(κC), which sets how much heat a surface takes up.

| T (K) | κ (W/(m K)) | C (MJ/(m³ K)) | Diffusivity (mm²/s) | Effusivity (W √s/(m² K)) |
| --- | --- | --- | --- | --- |
| 100 | 0.958 | 1.27 | 0.756 | 1100 |
| 300 | 0.506 | 1.58 | 0.320 | 900 |
| 600 | 0.368 | 1.63 | 0.226 | 770 |

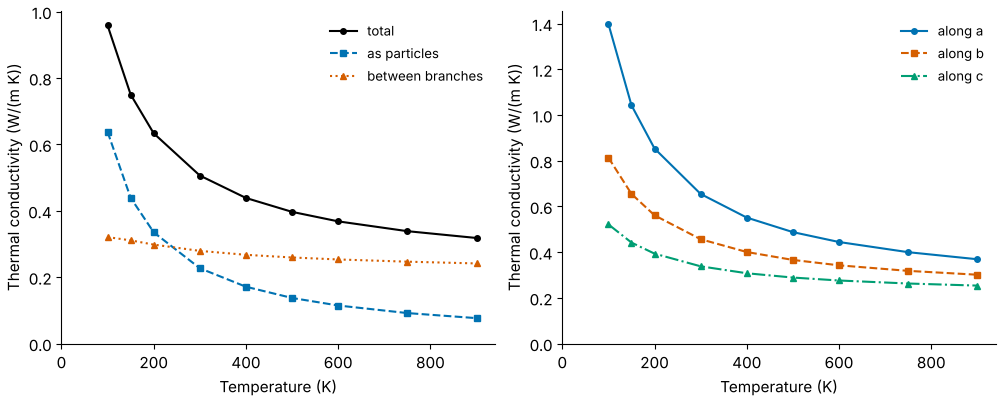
The lattice's thermal conductivity of S117, from the first run (on a mesh, with Lorentzian lines), as the mean over directions with its two parts (left), and in total along the conventional cell's axes (right).

#### Which phonons carry it

| Frequency (THz) | Particle conductivity at 300 K (mW/(m K)) |
| --- | --- |
| 0.00 to 0.46 | 41.9 |
| 0.46 to 0.92 | 29.5 |
| 0.92 to 1.39 | 25.0 |
| 1.39 to 1.85 | 33.2 |
| 1.85 to 2.31 | 29.9 |
| 2.31 to 2.77 | 16.1 |
| 2.77 to 3.23 | 11.0 |
| 3.23 to 3.69 | 2.9 |
| 3.69 to 4.16 | 2.3 |
| 4.16 to 4.62 | 0.3 |
| 4.62 to 5.08 | 1.5 |
| 5.08 to 5.54 | 3.4 |
| 5.54 to 6.00 | 5.1 |
| 6.00 to 6.46 | 5.8 |
| 6.46 to 6.93 | 5.0 |
| 6.93 to 7.39 | 4.3 |
| 7.39 to 7.85 | 0.1 |
| 7.85 to 8.31 | 4.0 |
| 8.31 to 8.77 | 4.7 |
| 8.77 to 9.24 | 0.9 |

| Mean free path up to (nm) | Share of the particle conductivity |
| --- | --- |
| 0.12 | 0.8% |
| 0.24 | 4.6% |
| 0.48 | 17.1% |
| 0.96 | 37.3% |
| 1.9 | 57.9% |
| 3.9 | 78.4% |
| 7.7 | 86.0% |
| 15 | 98.1% |

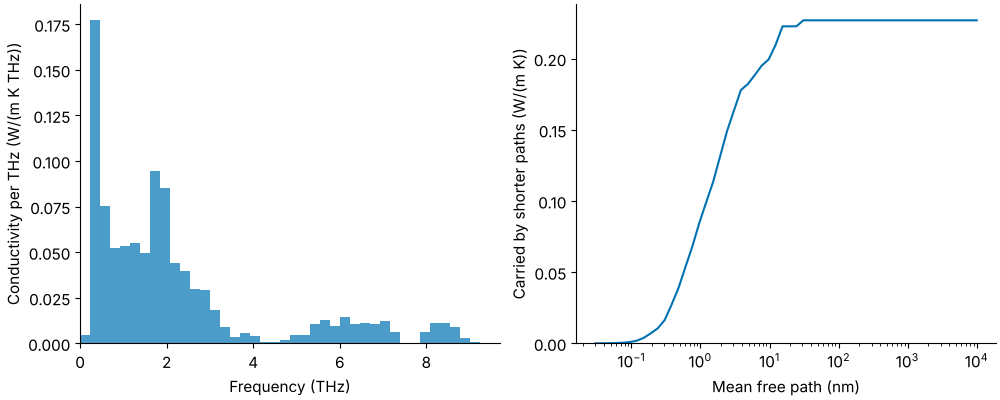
Which phonons of S117 carry the particle part of the conductivity at 300 K, by frequency (left) and accumulated over mean free path (right). Half of it comes from under 1.7 THz, and half from paths shorter than 1.5 nm.

Walls a distance L apart add a rate of about v/L to each mode. This is the mean conductivity with them, taking the terms between branches as unchanged, beside that of an isotopically pure crystal.

| T (K) | Large crystal | L = 10 nm | L = 30 nm | L = 100 nm | L = 1,000 nm | No isotopes |
| --- | --- | --- | --- | --- | --- | --- |
| 100 | 0.958 | 0.703 | 0.817 | 0.898 | 0.951 | 0.960 |
| 300 | 0.506 | 0.462 | 0.486 | 0.499 | 0.505 | 0.506 |
| 600 | 0.368 | 0.355 | 0.363 | 0.366 | 0.368 | 0.368 |

#### Convergence

At 300 K, as means over directions in W/(m K):

| Run | Wave vectors | Range of the constants (Å) | As particles | Between branches | Total |
| --- | --- | --- | --- | --- | --- |
| Main | 78 | 6.40 | 0.227 | 0.279 | 0.506 |
| Coarser mesh | 36 | 6.40 | 0.162 | 0.336 | 0.499 |
| Coarser mesh and shorter range | 36 | 5.25 | 0.180 | 0.348 | 0.528 |

The conductivity of S117 by mesh, at 300 K in W/(m K):

| Run | Wave vectors | Of those, on the line through Γ along the cell's longest repeat | Along that repeat | Along a | Along b | Along c | Mean | Largest share of the particle part in one mode and its images |
| --- | --- | --- | --- | --- | --- | --- | --- | --- |
| Main | 78 | 2 | 0.407 | 0.655 | 0.457 | 0.338 | 0.506 | 2% |
| Second run | 108 | 3 | 0.471 | 0.643 | 0.524 | 0.379 | 0.546 | 13% |

The runs' differences give an error bar on the mean at 300 K. Where the finer mesh gives more, what a mesh misses is taken to go as its spacing.

| Source | Arithmetic | Change (W/(m K)) |
| --- | --- | --- |
| Mesh, carried on to an endless one | (0.506 − 0.499)/(∛(78/36) − 1) | 0.024 |
| Range of the constants | 0.528 − 0.499 | 0.029 |

The root of the sum of their squares is 0.038 W/(m K).

A finite mesh misses the longest sound waves, and relaxation times treat collisions that keep the crystal momentum as if they resisted the flow. Both tend to make the value too low, and leaving out four-phonon scattering and defects makes it too high.

### The polymorph's values

At 300 K the mean is 0.51 ± 0.04 W/(m K). That bar is the mean's alone, and covers the mesh and the range of the third-order constants, but those constants weren't tested against DFT for S117. It doesn't cover the harmonic supercell's size, four-phonon scattering, the shift of frequencies with temperature or defects, which may matter more.

At 300 K S117 conducts 0.655, 0.457 and 0.338 W/(m K) along its conventional axes a, b and c. Half of its particle part comes from mean free paths under 1.5 nm, and grains of 30 nm would bring the mean down to 0.486 W/(m K).

The main mesh of S117 misses the sound waves that run straight along the cell's longest repeat. It gives 0.407 W/(m K) that way at 300 K, against 0.471 on 108 wave vectors, which include them, and the mean goes from 0.506 to 0.546. A mesh that is fine along that line and coarse across it can overstate those waves instead. The bar doesn't cover this, and the anisotropy and the course with temperature in that direction are no surer than these differences. In S117 the modes' widths at 300 K average 10% of their frequencies, counting none as over 100%, and modes wider than their frequency hold 0.0% of the heat capacity. The theory takes the widths to be small, so the value is far rougher than its bar. With the force constants interpolated between the supercell's own wave vectors, S117 has imaginary modes down to 0.42i THz, which are left out of any sum that meets them. At q = (0, 1/2, 0) in the conventional cell's reciprocal axes, interpolation gives 0.42i THz, and a supercell that holds that wave vector gives 0.21 THz. So that mode is an artefact of the interpolation. False softness tends to overstate the atoms' thermal motion, and makes other values that hang on the lowest modes less sure. In S117 57% of the rms force at 300 K isn't harmonic, so its values at that temperature and above are rough. No separate long-range electric term is added to the phonons, so the splitting of longitudinal from transverse optical modes is missing at Γ and rough near it. The values are for a perfect crystal, and assume that the phase survives at each temperature.

Further known sources of error: the mesh of k-points or wave vectors.

## Inelastic neutron scattering of polymorph S117

The phonons here are calculated in the learned interatomic potential that was used for the structure search.

A neutron that creates a phonon loses that phonon's energy, so the scattering at each momentum transfer Q maps the spectrum. For one mode of angular frequency ω and eigenvector e, the strength is |Σ b·exp(−Q·U·Q/2)·(Q·e)/√m|²·(n + 1)·ħ/(2ω). Σ runs over the primitive cell's N atoms, b is the natural element's coherent scattering length in pymatgen's table, U the atom's mean square displacement, m its mass and n the mode's occupation. The dynamical matrix is taken at Q with the atoms' positions in its phases, so e already holds the phase factor through which the atoms interfere. S(Q, E) is the sum of the strengths in an energy bin, averaged over the directions of Q, and divided by N and by the bin's width. Modes under 0.1 THz are left out.

### Polymorph S117

The phonons are the learned potential's, from a supercell of 324 atoms. In each of 40 shells of Q, 0.25 1/Å thick, 100 vectors were drawn at random. The table gives S(Q, E) in thousandths of fm² per meV and atom, averaged over ranges of Q in 1/Å. Empty rows are skipped. Below the optical modes the scattering comes from few of the vectors, and is the least sure. Warming fills the low modes, but its thermal factor also weakens every one-phonon line, so the warm spectrum can lie under the cold one at high energies.

| Energy (meV) | 20 K, Q 0 to 2 | 20 K, Q 2 to 4 | 20 K, Q 4 to 6 | 20 K, Q 6 to 8 | 20 K, Q 8 to 10 | 300 K, Q 2 to 10 |
| --- | --- | --- | --- | --- | --- | --- |
| 0.0 to 1.0 | 1.5 | 31.5 | 66.1 | 287.2 | 278.2 | 549.5 |
| 1.0 to 2.0 | 7.3 | 43.1 | 105.2 | 266.9 | 336.6 | 512.0 |
| 2.0 to 3.0 | 5.3 | 93.4 | 152.8 | 337.1 | 443.2 | 544.7 |
| 3.0 to 4.0 | 13.6 | 158.5 | 343.8 | 588.8 | 869.1 | 806.1 |
| 4.0 to 5.0 | 8.4 | 110.8 | 260.5 | 428.5 | 633.1 | 540.2 |
| 5.0 to 6.0 | 7.1 | 97.6 | 239.6 | 423.7 | 617.2 | 474.5 |
| 6.0 to 6.9 | 8.8 | 119.4 | 287.6 | 542.1 | 700.5 | 520.8 |
| 6.9 to 7.9 | 4.9 | 70.3 | 172.2 | 312.2 | 417.9 | 293.8 |
| 7.9 to 8.9 | 6.1 | 74.1 | 165.4 | 303.5 | 448.5 | 274.1 |
| 8.9 to 9.9 | 6.6 | 63.2 | 176.2 | 287.3 | 411.3 | 240.7 |
| 9.9 to 10.9 | 2.0 | 19.9 | 62.9 | 97.2 | 139.2 | 80.3 |
| 10.9 to 11.9 | 3.4 | 28.3 | 81.9 | 147.1 | 226.0 | 104.1 |
| 11.9 to 12.9 | 5.7 | 46.5 | 115.9 | 192.3 | 283.9 | 137.0 |
| 12.9 to 13.9 | 2.6 | 15.8 | 39.8 | 77.3 | 103.0 | 45.5 |
| 13.9 to 14.9 | 1.4 | 8.1 | 22.8 | 40.2 | 62.3 | 21.5 |
| 14.9 to 15.9 | 1.6 | 8.4 | 23.8 | 40.9 | 68.2 | 20.6 |
| 15.9 to 16.9 | 1.6 | 8.4 | 23.2 | 41.1 | 58.7 | 18.7 |
| 16.9 to 17.9 | 1.0 | 4.1 | 11.2 | 18.9 | 32.8 | 9.0 |
| 17.9 to 18.9 | 3.1 | 13.4 | 34.2 | 62.4 | 97.3 | 27.8 |
| 18.9 to 19.8 | 8.4 | 39.0 | 84.2 | 163.0 | 229.2 | 76.2 |
| 19.8 to 20.8 | 5.7 | 42.4 | 95.0 | 138.2 | 210.2 | 76.0 |
| 20.8 to 21.8 | 9.3 | 47.2 | 113.3 | 189.7 | 253.6 | 97.4 |
| 21.8 to 22.8 | 8.5 | 53.0 | 121.5 | 198.8 | 291.0 | 104.5 |
| 22.8 to 23.8 | 8.3 | 47.7 | 134.0 | 212.8 | 288.3 | 101.0 |
| 23.8 to 24.8 | 5.7 | 25.4 | 70.0 | 108.7 | 152.0 | 50.8 |
| 24.8 to 25.8 | 1.8 | 14.0 | 33.1 | 61.1 | 91.4 | 25.3 |
| 25.8 to 26.8 | 4.3 | 23.7 | 63.3 | 114.8 | 150.2 | 45.2 |
| 26.8 to 27.8 | 4.4 | 20.1 | 60.6 | 92.8 | 134.9 | 39.8 |
| 27.8 to 28.8 | 3.3 | 17.8 | 49.5 | 76.8 | 115.1 | 32.6 |
| 28.8 to 29.8 | 1.7 | 11.6 | 22.0 | 51.7 | 60.3 | 18.1 |
| 29.8 to 30.8 | 0.8 | 4.6 | 9.8 | 18.5 | 18.8 | 6.5 |
| 30.8 to 31.8 | 0.1 | 0.3 | 0.8 | 2.4 | 7.5 | 0.9 |
| 31.8 to 32.7 | 2.6 | 14.7 | 46.7 | 84.2 | 86.6 | 26.3 |
| 32.7 to 33.7 | 2.3 | 14.8 | 31.4 | 51.2 | 70.7 | 19.2 |
| 33.7 to 34.7 | 1.0 | 4.9 | 15.1 | 28.8 | 42.4 | 9.3 |
| 34.7 to 35.7 | 0.6 | 4.4 | 11.6 | 19.9 | 28.4 | 6.6 |
| 35.7 to 36.7 | 0.6 | 4.1 | 7.5 | 18.5 | 19.7 | 5.4 |
| 36.7 to 37.7 | 0.4 | 2.1 | 4.7 | 9.2 | 9.6 | 2.9 |
| 37.7 to 38.7 | 0.1 | 0.4 | 2.0 | 0.6 | 5.6 | 0.7 |

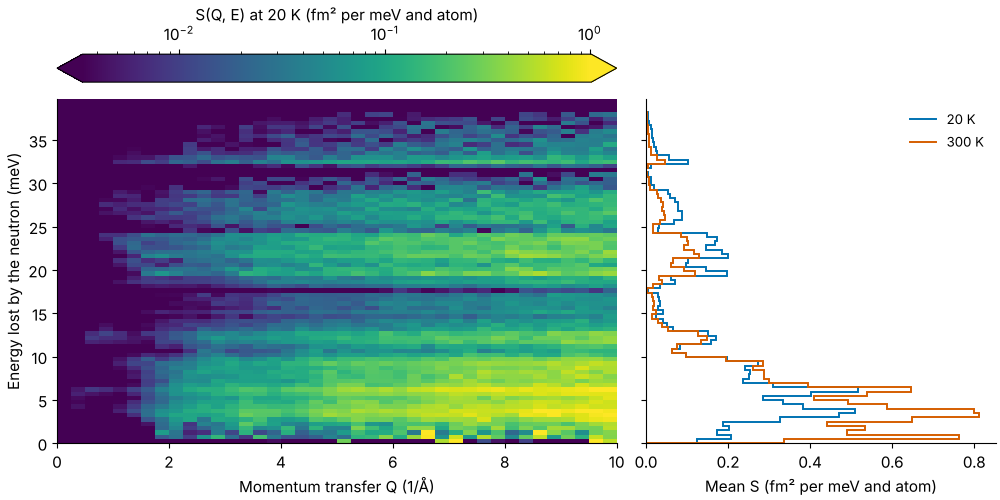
The coherent one-phonon scattering by a powder of S117 at 20 K (left, on a logarithmic scale), and its mean over Q from 2 to 10 1/Å at two temperatures (right). The speckle comes from sampling 100 vectors in each shell of Q.

These are the peaks of the mean spectrum at 20 K. A peak is a bin, 0.50 meV wide, that stands over three combined standard errors above the dip between it and any higher one. The search starts after the first bin that lies wholly above 0.1 THz, and at most the ten highest are listed.

| Energy (meV) | THz | S (fm² per meV and atom) | Standard error of S over ten batches of directions |
| --- | --- | --- | --- |
| 3.7 | 0.90 | 0.5105 | ±0.0097 |
| 6.2 | 1.50 | 0.5158 | ±0.0080 |
| 9.2 | 2.22 | 0.2720 | ±0.0082 |
| 12.2 | 2.94 | 0.1695 | ±0.0049 |
| 18.6 | 4.50 | 0.0694 | ±0.0018 |
| 19.6 | 4.74 | 0.1981 | ±0.0083 |
| 21.6 | 5.22 | 0.2002 | ±0.0053 |
| 23.6 | 5.70 | 0.1730 | ±0.0044 |
| 26.5 | 6.42 | 0.0883 | ±0.0049 |
| 32.5 | 7.86 | 0.1033 | ±0.0049 |

### Limits

As a test, six supercells were drawn from the harmonic phonons' own distribution of displacements, with zero-point motion. This is the rms force that the harmonic constants miss in them, as a share of the whole, at the first of 100, 300 and 600 K where it passes 40%. A large share need not shift an element's mean frequency much.

| T (K) | All atoms of S117 | F | Br | Rb | Ag | Cs |
| --- | --- | --- | --- | --- | --- | --- |
| 300 | 57% | 41% | 70% | 40% | 71% | 39% |

The bars cover the sampling alone. Incoherent scattering, absorption, scattering by several phonons and the modes' widths are left out, as is which Q and E an instrument can reach. With the force constants interpolated between the supercell's own wave vectors, S117 has imaginary modes down to 0.42i THz, which are left out of any sum that meets them. At q = (0, 1/2, 0) in the conventional cell's reciprocal axes, interpolation gives 0.42i THz, and a supercell that holds that wave vector gives 0.21 THz. So that mode is an artefact of the interpolation. False softness tends to overstate the atoms' thermal motion, and makes other values that hang on the lowest modes less sure. In S117 57% of the rms force at 300 K isn't harmonic, so its values at that temperature and above are rough. No separate long-range electric term is added to the phonons, so the splitting of longitudinal from transverse optical modes is missing at Γ and rough near it.

## Powder patterns and thermal motion of polymorph S117

DFT here is VASP in r²SCAN+rVV10.

The phonons here are calculated in the learned interatomic potential that was used for the structure search.

A powder pattern is how a laboratory would recognise the phase. The lines' places follow from the cell by Bragg's law, λ = 2d sin θ, and their strengths from the structure factor F = Σ f·exp(−2π² g·U·g)·exp(2πi g·r), summed over the atoms. Here g is the reciprocal vector of length 1/d, r an atom's place, U its tensor of mean square displacements, and f its scattering strength. For X-rays f starts at the atomic number and falls with sin θ/λ, and for neutrons it's a fixed length, which doesn't grow with the atomic number. Both come from standard tables for neutral, natural atoms. The wavelength is set to λ = 1.5406 Å (copper Kα₁) throughout.

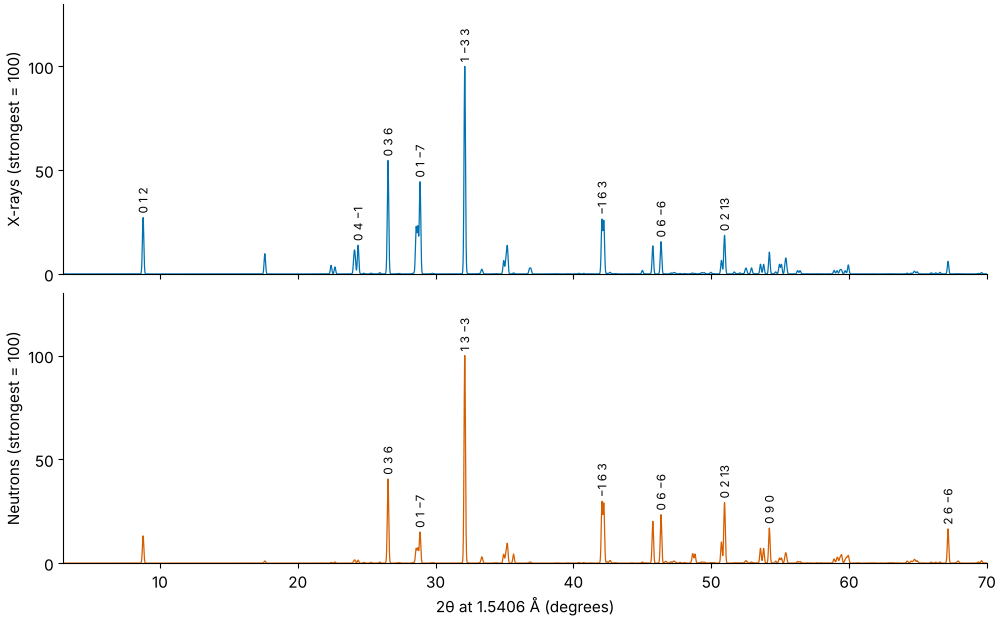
The calculated powder pattern of S117, for X-rays (top) and neutrons (bottom). Lines are given a full width of 0.12°, and some strong peaks are labelled, in the conventional cell of S117, by the reflection that adds the most at their top.

### Polymorph S117

DFT's static cell, in P1, has a = 3.916, b = 15.311 and c = 23.071 Å, with α = 79.7°, β = 90.0° and γ = 90.0°. The thermal strain comes from the learned potential's phonons in twelve strained cells. To first order it is the elastic compliance times Σ E·γ/V, where E is a mode's energy with its zero-point part, γ its Grüneisen tensor and V the volume. At 300 K that gives 1.17%, 0.99% and 1.02% along a, b and c. The cell then has a = 3.962, b = 15.461 and c = 23.305 Å, with α = 79.7°, β = 90.2° and γ = 90.2°, which is 3.2% larger in volume. The fractional coordinates are left as DFT's.

#### Thermal motion

An atom of mass m has U = Σ E·e·e*/(m·ω²), averaged over the mesh's wave vectors and summed over the branches, where E is a mode's energy with its zero-point part and e the atom's part of its eigenvector. These come from the learned potential's harmonic phonons, on a mesh of 20×4×4. A finite mesh misses a little of the longest waves' motion. At 300 K the distinct sites have the following, in Å², with B = 8π²U for the mean.

| Element and Wyckoff letter | x | y | z | Least U | Middle | Greatest | Mean U | B |
| --- | --- | --- | --- | --- | --- | --- | --- | --- |
| F a | 0.5039 | 0.8290 | 0.0540 | 0.0282 | 0.0293 | 0.0320 | 0.0298 | 2.35 |
| F a | 0.0049 | 0.8391 | 0.8967 | 0.0239 | 0.0254 | 0.0327 | 0.0274 | 2.16 |
| F a | 0.5003 | 0.6064 | 0.1655 | 0.0281 | 0.0294 | 0.0320 | 0.0299 | 2.36 |
| F a | 0.0034 | 0.6165 | 0.0080 | 0.0239 | 0.0255 | 0.0327 | 0.0274 | 2.16 |
| F a | 0.5022 | 0.3839 | 0.2765 | 0.0281 | 0.0296 | 0.0318 | 0.0298 | 2.36 |
| F a | 0.0026 | 0.3940 | 0.1190 | 0.0239 | 0.0254 | 0.0328 | 0.0274 | 2.16 |
| F a | 0.5010 | 0.4958 | 0.7207 | 0.0278 | 0.0293 | 0.0309 | 0.0294 | 2.32 |
| F a | 0.0017 | 0.5033 | 0.5627 | 0.0232 | 0.0253 | 0.0313 | 0.0266 | 2.10 |
| F a | 0.5043 | 0.2742 | 0.8314 | 0.0280 | 0.0291 | 0.0317 | 0.0296 | 2.34 |
| F a | 0.0107 | 0.2817 | 0.6729 | 0.0231 | 0.0252 | 0.0313 | 0.0265 | 2.09 |
| F a | 0.5009 | 0.0517 | 0.9426 | 0.0281 | 0.0293 | 0.0320 | 0.0298 | 2.35 |
| F a | 0.0075 | 0.0610 | 0.7849 | 0.0238 | 0.0252 | 0.0326 | 0.0272 | 2.15 |
| F a | 0.5026 | 0.1618 | 0.3872 | 0.0272 | 0.0299 | 0.0315 | 0.0295 | 2.33 |
| F a | 0.0022 | 0.1713 | 0.2299 | 0.0240 | 0.0252 | 0.0331 | 0.0275 | 2.17 |
| F a | 0.5032 | 0.9399 | 0.4983 | 0.0281 | 0.0293 | 0.0321 | 0.0298 | 2.35 |
| F a | 0.0022 | 0.9489 | 0.3412 | 0.0238 | 0.0256 | 0.0329 | 0.0274 | 2.17 |
| F a | 0.5038 | 0.7177 | 0.6096 | 0.0281 | 0.0293 | 0.0315 | 0.0296 | 2.34 |
| F a | 0.0020 | 0.7264 | 0.4524 | 0.0241 | 0.0252 | 0.0327 | 0.0273 | 2.16 |
| Br a | 0.5820 | 0.1783 | 0.0698 | 0.0260 | 0.0270 | 0.0361 | 0.0297 | 2.34 |
| Br a | 0.5848 | 0.6234 | 0.8479 | 0.0263 | 0.0271 | 0.0356 | 0.0297 | 2.34 |
| Br a | 0.4241 | 0.4008 | 0.9589 | 0.0261 | 0.0269 | 0.0358 | 0.0296 | 2.34 |
| Br a | 0.4257 | 0.8457 | 0.7364 | 0.0268 | 0.0282 | 0.0359 | 0.0303 | 2.39 |
| Br a | 0.5169 | 0.2886 | 0.5141 | 0.0306 | 0.0339 | 0.0529 | 0.0391 | 3.09 |
| Br a | 0.5695 | 0.0680 | 0.6249 | 0.0311 | 0.0332 | 0.0356 | 0.0333 | 2.63 |
| Br a | 0.4309 | 0.5105 | 0.4040 | 0.0309 | 0.0335 | 0.0356 | 0.0333 | 2.63 |
| Br a | 0.4224 | 0.9556 | 0.1810 | 0.0258 | 0.0272 | 0.0360 | 0.0297 | 2.34 |
| Br a | 0.5831 | 0.7331 | 0.2925 | 0.0268 | 0.0282 | 0.0361 | 0.0304 | 2.40 |
| Rb a | 0.5018 | 0.2961 | 0.1882 | 0.0222 | 0.0224 | 0.0290 | 0.0246 | 1.94 |
| Rb a | 0.5035 | 0.7412 | 0.9657 | 0.0223 | 0.0225 | 0.0291 | 0.0246 | 1.94 |
| Rb a | 0.5034 | 0.5187 | 0.0771 | 0.0222 | 0.0225 | 0.0291 | 0.0246 | 1.94 |
| Rb a | 0.5064 | 0.9637 | 0.8543 | 0.0221 | 0.0224 | 0.0291 | 0.0245 | 1.94 |
| Rb a | 0.5064 | 0.4072 | 0.6326 | 0.0209 | 0.0238 | 0.0270 | 0.0239 | 1.89 |
| Rb a | 0.5096 | 0.1858 | 0.7432 | 0.0219 | 0.0222 | 0.0283 | 0.0241 | 1.91 |
| Rb a | 0.5014 | 0.6289 | 0.5216 | 0.0220 | 0.0223 | 0.0286 | 0.0243 | 1.92 |
| Rb a | 0.5025 | 0.0737 | 0.2991 | 0.0220 | 0.0227 | 0.0289 | 0.0245 | 1.93 |
| Rb a | 0.5018 | 0.8512 | 0.4104 | 0.0221 | 0.0225 | 0.0293 | 0.0247 | 1.95 |
| Ag a | 0.0048 | 0.7634 | 0.8206 | 0.0304 | 0.0341 | 0.0768 | 0.0471 | 3.72 |
| Ag a | 0.0028 | 0.5404 | 0.9322 | 0.0301 | 0.0340 | 0.0760 | 0.0467 | 3.69 |
| Ag a | 0.0042 | 0.3178 | 0.0432 | 0.0299 | 0.0341 | 0.0753 | 0.0465 | 3.67 |
| Ag a | 0.9801 | 0.4267 | 0.4873 | 0.0306 | 0.0323 | 0.0536 | 0.0388 | 3.07 |
| Ag a | 0.0375 | 0.2066 | 0.5969 | 0.0313 | 0.0318 | 0.0531 | 0.0387 | 3.06 |
| Ag a | 0.0026 | 0.9861 | 0.7085 | 0.0312 | 0.0340 | 0.0765 | 0.0472 | 3.73 |
| Ag a | 0.0004 | 0.0951 | 0.1541 | 0.0300 | 0.0343 | 0.0752 | 0.0465 | 3.67 |
| Ag a | 0.0036 | 0.8728 | 0.2654 | 0.0303 | 0.0342 | 0.0774 | 0.0473 | 3.73 |
| Ag a | 0.0040 | 0.6497 | 0.3768 | 0.0316 | 0.0339 | 0.0771 | 0.0476 | 3.75 |
| Cs a | 0.0021 | 0.6363 | 0.6944 | 0.0216 | 0.0242 | 0.0413 | 0.0290 | 2.29 |
| Cs a | 0.0029 | 0.4144 | 0.8056 | 0.0217 | 0.0240 | 0.0413 | 0.0290 | 2.29 |
| Cs a | 0.0026 | 0.1918 | 0.9162 | 0.0216 | 0.0242 | 0.0427 | 0.0295 | 2.33 |
| Cs a | 0.0008 | 0.3021 | 0.3612 | 0.0216 | 0.0238 | 0.0439 | 0.0298 | 2.35 |
| Cs a | 0.0052 | 0.0802 | 0.4719 | 0.0218 | 0.0236 | 0.0435 | 0.0296 | 2.34 |
| Cs a | 0.0030 | 0.8581 | 0.5830 | 0.0218 | 0.0240 | 0.0430 | 0.0296 | 2.34 |
| Cs a | 0.0025 | 0.9691 | 0.0271 | 0.0218 | 0.0241 | 0.0429 | 0.0296 | 2.34 |
| Cs a | 0.0023 | 0.7466 | 0.1386 | 0.0216 | 0.0243 | 0.0432 | 0.0297 | 2.35 |
| Cs a | 0.0016 | 0.5243 | 0.2501 | 0.0218 | 0.0242 | 0.0434 | 0.0298 | 2.35 |

| T (K) | Mean U of F | Mean U of Br | Mean U of Rb | Mean U of Ag | Mean U of Cs |
| --- | --- | --- | --- | --- | --- |
| 0 | 0.0056 | 0.0032 | 0.0028 | 0.0035 | 0.0025 |
| 100 | 0.0111 | 0.0110 | 0.0085 | 0.0154 | 0.0101 |
| 200 | 0.0195 | 0.0213 | 0.0164 | 0.0302 | 0.0198 |
| 300 | 0.0284 | 0.0317 | 0.0244 | 0.0452 | 0.0295 |
| 400 | 0.0375 | 0.0421 | 0.0325 | 0.0601 | 0.0393 |
| 600 | 0.0558 | 0.0631 | 0.0486 | 0.0901 | 0.0589 |
| 900 | 0.0834 | 0.0946 | 0.0729 | 0.1351 | 0.0883 |

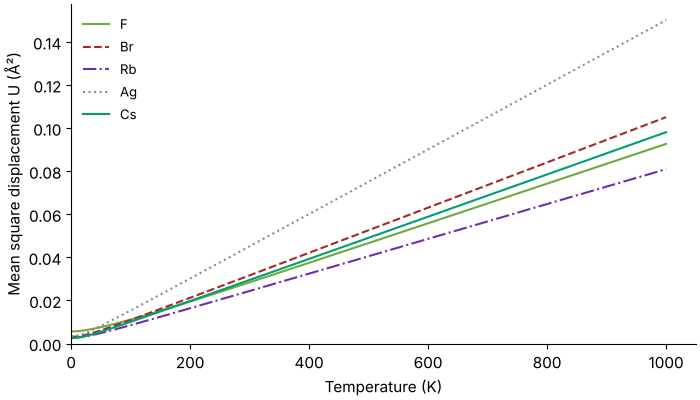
The harmonic mean square displacement along one direction in S117, averaged over directions and over each element's atoms. What remains at 0 K is zero-point motion.

#### The strongest X-ray line, worked through

For 0 3 6, d = 3.3544 Å, so 2θ = 26.55° and sin θ/λ = 0.1491 per Å. Each element's sum is over its atoms in the calculated cell of 54, and holds their phases and thermal factors.

| Element | f (electrons) | Sum, real part | Imaginary part |
| --- | --- | --- | --- |
| F | 7.58 | 9.800 | −13.222 |
| Br | 30.14 | 8.114 | −2.387 |
| Rb | 31.71 | 8.514 | 0.909 |
| Ag | 41.21 | 2.131 | 8.212 |
| Cs | 47.36 | 7.483 | 3.703 |

Adding f times each sum gives |F| = 1095.6 electrons. The line's strength is |F|² times the number of equivalent reflections, 2, times the Lorentz and polarisation factor (1 + cos²2θ)/(sin²θ·cos θ) = 35.1. Neutrons have the same form without the factor 1 + cos²2θ.

#### Lines

From 2θ = 3.1° to 70°, 96 distinct reflections reach 1% of the strongest for X-rays or for neutrons. Reflections that overlap are listed apart.

| h k l | d (Å) | 2θ (°) | Equivalents | X-ray F (electrons) | X-ray strength (strongest = 100) | Neutron F (fm) | Neutron strength (strongest = 100) |
| --- | --- | --- | --- | --- | --- | --- | --- |
| 0 1 2 | 10.0632 | 8.78 | 2 | 248.9 | 49.8 | 43.2 | 26.3 |
| 0 2 4 | 5.0316 | 17.61 | 2 | 302.5 | 17.9 | 24.4 | 2.1 |
| 1 0 0 | 3.9620 | 22.42 | 2 | 253.9 | 7.7 | 17.8 | 0.7 |
| 0 3 −3 | 3.9140 | 22.70 | 2 | 231.3 | 6.2 | 22.9 | 1.1 |
| −1 1 2 | 3.6922 | 24.08 | 2 | 371.5 | 14.1 | 33.2 | 2.1 |
| 1 1 2 | 3.6809 | 24.16 | 2 | 367.1 | 13.7 | 32.7 | 2.1 |
| 0 2 −5 | 3.6483 | 24.38 | 2 | 356.1 | 12.7 | 27.9 | 1.5 |
| 0 4 −1 | 3.6474 | 24.38 | 2 | 358.5 | 12.8 | 28.0 | 1.5 |
| 0 3 6 | 3.3544 | 26.55 | 2 | 1095.6 | 100.0 | 224.6 | 81.0 |
| −1 2 4 | 3.1196 | 28.59 | 2 | 748.0 | 39.8 | 98.6 | 13.6 |
| 1 2 4 | 3.1060 | 28.72 | 2 | 751.5 | 39.8 | 99.5 | 13.7 |
| 0 1 −7 | 3.0900 | 28.87 | 2 | 764.0 | 40.7 | 104.3 | 14.9 |
| 0 5 1 | 3.0888 | 28.88 | 2 | 764.3 | 40.7 | 104.3 | 14.9 |
| 1 −3 3 | 2.7845 | 32.12 | 2 | 1285.9 | 91.7 | 298.8 | 100.0 |
| 1 3 −3 | 2.7844 | 32.12 | 2 | 1285.8 | 91.7 | 298.9 | 100.0 |
| 1 2 −5 | 2.6859 | 33.33 | 2 | 155.0 | 1.2 | 40.0 | 1.7 |
| 1 −4 1 | 2.6857 | 33.33 | 2 | 157.2 | 1.3 | 39.7 | 1.7 |
| 1 −2 5 | 2.6817 | 33.39 | 2 | 147.4 | 1.1 | 41.8 | 1.8 |
| 1 4 −1 | 2.6812 | 33.39 | 2 | 148.2 | 1.1 | 41.5 | 1.8 |
| −1 3 6 | 2.5658 | 34.94 | 2 | 504.4 | 11.8 | 94.1 | 8.5 |
| 1 3 6 | 2.5544 | 35.10 | 2 | 497.0 | 11.3 | 93.1 | 8.2 |
| 0 0 9 | 2.5475 | 35.20 | 2 | 511.3 | 11.9 | 97.6 | 9.0 |
| 0 6 3 | 2.5465 | 35.21 | 2 | 513.7 | 12.0 | 98.0 | 9.1 |
| 0 4 8 | 2.5158 | 35.66 | 2 | 146.0 | 0.9 | 97.5 | 8.8 |
| 1 1 −7 | 2.4398 | 36.81 | 2 | 227.9 | 2.1 | 22.0 | 0.4 |
| −1 5 1 | 2.4393 | 36.82 | 2 | 228.3 | 2.1 | 22.0 | 0.4 |
| 1 −1 7 | 2.4334 | 36.91 | 2 | 234.2 | 2.2 | 22.3 | 0.4 |
| 1 5 1 | 2.4327 | 36.92 | 2 | 233.7 | 2.2 | 22.2 | 0.4 |
| 1 0 −9 | 2.1461 | 42.07 | 2 | 872.8 | 23.3 | 204.5 | 28.6 |
| −1 6 3 | 2.1456 | 42.08 | 2 | 876.8 | 23.5 | 205.3 | 28.9 |
| 1 0 9 | 2.1395 | 42.20 | 2 | 870.4 | 23.0 | 203.7 | 28.3 |
| 1 6 3 | 2.1388 | 42.22 | 2 | 874.7 | 23.3 | 204.8 | 28.5 |
| −1 4 8 | 2.1282 | 42.44 | 2 | 137.2 | 0.6 | 42.5 | 1.2 |
| 1 4 8 | 2.1195 | 42.62 | 2 | 138.8 | 0.6 | 41.1 | 1.1 |
| 0 5 10 | 2.0126 | 45.01 | 2 | 343.6 | 3.1 | 42.4 | 1.1 |
| 2 0 0 | 1.9810 | 45.77 | 2 | 987.3 | 24.7 | 260.7 | 40.2 |
| 0 6 −6 | 1.9570 | 46.36 | 2 | 1074.6 | 28.4 | 283.6 | 46.5 |
| −2 1 2 | 1.9454 | 46.65 | 2 | 57.2 | 0.1 | 44.0 | 1.1 |
| 2 1 2 | 1.9420 | 46.74 | 2 | 41.3 | 0.0 | 48.1 | 1.3 |
| −1 1 11 | 1.8699 | 48.65 | 2 | 104.9 | 0.2 | 90.7 | 4.4 |
| −1 7 5 | 1.8694 | 48.67 | 2 | 104.9 | 0.2 | 90.9 | 4.4 |
| 1 1 11 | 1.8641 | 48.82 | 2 | 106.9 | 0.3 | 91.7 | 4.5 |
| 1 7 5 | 1.8635 | 48.83 | 2 | 105.8 | 0.2 | 91.8 | 4.5 |
| −1 5 10 | 1.7977 | 50.74 | 2 | 770.1 | 11.9 | 201.7 | 20.2 |
| 1 5 10 | 1.7911 | 50.94 | 2 | 771.2 | 11.8 | 202.4 | 20.2 |
| 0 2 13 | 1.7902 | 50.97 | 2 | 788.9 | 12.4 | 207.1 | 21.1 |
| 0 8 7 | 1.7896 | 50.99 | 2 | 793.7 | 12.5 | 208.3 | 21.4 |
| 2 2 −5 | 1.7421 | 52.49 | 2 | 304.1 | 1.7 | 38.5 | 0.7 |
| 2 −4 1 | 1.7420 | 52.49 | 2 | 304.6 | 1.7 | 38.6 | 0.7 |
| 2 −2 5 | 1.7398 | 52.56 | 2 | 297.8 | 1.6 | 37.8 | 0.7 |
| 2 4 −1 | 1.7396 | 52.57 | 2 | 299.4 | 1.7 | 37.8 | 0.7 |
| 1 5 −8 | 1.7292 | 52.91 | 2 | 280.0 | 1.4 | 25.4 | 0.3 |
| 1 −7 4 | 1.7291 | 52.91 | 2 | 282.3 | 1.5 | 25.5 | 0.3 |
| 1 −5 8 | 1.7281 | 52.94 | 2 | 276.7 | 1.4 | 25.0 | 0.3 |
| 1 7 −4 | 1.7278 | 52.95 | 2 | 280.2 | 1.4 | 25.1 | 0.3 |
| −2 3 6 | 1.7091 | 53.58 | 2 | 696.0 | 8.6 | 177.8 | 14.4 |
| 2 3 6 | 1.7024 | 53.81 | 2 | 693.3 | 8.4 | 176.7 | 14.1 |
| 0 3 −12 | 1.6907 | 54.21 | 2 | 750.8 | 9.7 | 195.5 | 17.0 |
| 0 9 0 | 1.6901 | 54.23 | 2 | 758.3 | 9.9 | 197.3 | 17.3 |
| 0 6 12 | 1.6772 | 54.68 | 2 | 325.7 | 1.8 | 64.8 | 1.8 |
| 2 1 −7 | 1.6698 | 54.95 | 2 | 500.1 | 4.2 | 74.0 | 2.4 |
| −2 5 1 | 1.6697 | 54.95 | 2 | 500.8 | 4.2 | 74.0 | 2.4 |
| 2 −1 7 | 1.6657 | 55.09 | 2 | 505.0 | 4.2 | 75.3 | 2.5 |
| 2 5 1 | 1.6654 | 55.10 | 2 | 505.7 | 4.3 | 75.4 | 2.5 |
| 1 4 −10 | 1.6580 | 55.37 | 2 | 529.0 | 4.6 | 87.0 | 3.3 |
| 1 −8 2 | 1.6577 | 55.38 | 2 | 529.8 | 4.6 | 87.0 | 3.3 |
| 1 −4 10 | 1.6560 | 55.44 | 2 | 531.6 | 4.6 | 87.7 | 3.3 |
| 1 8 −2 | 1.6555 | 55.46 | 2 | 532.5 | 4.6 | 87.8 | 3.3 |
| −1 2 13 | 1.6338 | 56.26 | 2 | 304.8 | 1.5 | 43.6 | 0.8 |
| −1 8 7 | 1.6334 | 56.28 | 2 | 306.5 | 1.5 | 43.6 | 0.8 |
| 1 2 13 | 1.6289 | 56.44 | 2 | 303.4 | 1.4 | 43.4 | 0.8 |
| 1 8 7 | 1.6285 | 56.46 | 2 | 304.8 | 1.5 | 43.4 | 0.8 |
| 2 0 −9 | 1.5664 | 58.91 | 2 | 323.1 | 1.5 | 69.2 | 1.9 |
| −2 6 3 | 1.5662 | 58.92 | 2 | 325.4 | 1.5 | 69.6 | 1.9 |
| 2 0 9 | 1.5613 | 59.13 | 2 | 312.6 | 1.4 | 67.4 | 1.8 |
| 2 6 3 | 1.5610 | 59.14 | 2 | 314.1 | 1.4 | 67.7 | 1.8 |
| −2 4 8 | 1.5598 | 59.19 | 2 | 89.8 | 0.1 | 88.9 | 3.1 |
| 1 3 −12 | 1.5562 | 59.34 | 2 | 340.1 | 1.6 | 77.9 | 2.3 |
| 1 −9 0 | 1.5559 | 59.35 | 2 | 343.9 | 1.7 | 78.7 | 2.4 |
| 1 −3 12 | 1.5538 | 59.44 | 2 | 335.2 | 1.6 | 77.1 | 2.3 |
| 1 9 0 | 1.5533 | 59.46 | 2 | 338.2 | 1.6 | 77.7 | 2.3 |
| 2 4 8 | 1.5530 | 59.47 | 2 | 96.8 | 0.1 | 90.9 | 3.2 |
| −1 6 12 | 1.5470 | 59.73 | 2 | 436.0 | 2.6 | 77.3 | 2.3 |
| 0 2 −14 | 1.5450 | 59.81 | 2 | 71.0 | 0.1 | 81.6 | 2.5 |
| 0 10 2 | 1.5444 | 59.84 | 2 | 70.7 | 0.1 | 81.9 | 2.6 |
| 1 6 12 | 1.5420 | 59.94 | 2 | 429.3 | 2.5 | 75.7 | 2.2 |
| 0 3 15 | 1.5418 | 59.95 | 2 | 449.2 | 2.8 | 81.5 | 2.5 |
| 0 9 9 | 1.5414 | 59.97 | 2 | 453.4 | 2.8 | 82.3 | 2.6 |
| −2 1 11 | 1.4491 | 64.22 | 2 | 165.8 | 0.3 | 54.1 | 1.0 |
| −2 7 5 | 1.4489 | 64.23 | 2 | 165.9 | 0.3 | 54.2 | 1.0 |
| −1 3 15 | 1.4389 | 64.74 | 2 | 290.0 | 1.0 | 58.7 | 1.2 |
| −1 9 9 | 1.4385 | 64.75 | 2 | 292.6 | 1.0 | 58.9 | 1.2 |
| 1 3 15 | 1.4349 | 64.94 | 2 | 289.7 | 1.0 | 58.4 | 1.2 |
| 1 9 9 | 1.4345 | 64.96 | 2 | 293.0 | 1.0 | 58.9 | 1.2 |
| 2 −6 6 | 1.3923 | 67.18 | 2 | 719.9 | 5.6 | 225.9 | 16.5 |
| 2 6 −6 | 1.3922 | 67.19 | 2 | 720.2 | 5.6 | 226.2 | 16.5 |

### Limits

As a test, six supercells were drawn from the harmonic phonons' own distribution of displacements, with zero-point motion. This is the rms force that the harmonic constants miss in them, as a share of the whole, at the first of 100, 300 and 600 K where it passes 40%. A large share need not shift an element's mean frequency much.

| T (K) | All atoms of S117 | F | Br | Rb | Ag | Cs |
| --- | --- | --- | --- | --- | --- | --- |
| 300 | 57% | 41% | 70% | 40% | 71% | 39% |

Texture, absorption, anomalous scattering and diffuse scattering are left out. With the force constants interpolated between the supercell's own wave vectors, S117 has imaginary modes down to 0.42i THz, which are left out of any sum that meets them. At q = (0, 1/2, 0) in the conventional cell's reciprocal axes, interpolation gives 0.42i THz, and a supercell that holds that wave vector gives 0.21 THz. So that mode is an artefact of the interpolation. False softness tends to overstate the atoms' thermal motion, and makes other values that hang on the lowest modes less sure. In S117 57% of the rms force at 300 K isn't harmonic, so its values at that temperature and above are rough. No separate long-range electric term is added to the phonons, so the splitting of longitudinal from transverse optical modes is missing at Γ and rough near it.

## Local structure and the atoms' vibrations of polymorph S117

The phonons here are calculated in the learned interatomic potential that was used for the structure search.

Total scattering and X-ray absorption fine structure see distances between atoms, blurred by vibration. Neighbours tend to move together, so the blur is less than their separate motions would give. For two atoms joined by the unit vector d, the mean square relative displacement is σ² = d·U₁·d + d·U₂·d − 2⟨(d·u₁)(d·u₂)⟩, where U is an atom's own mean square displacement and the last term is summed over all the phonons with their phases.

### Polymorph S117

The phonons are the learned potential's, from a supercell of 324 atoms and a mesh of 20×4×4 wave vectors. Distances are those of its static structure, with no thermal expansion.

#### Near contacts

Each row is a set of contacts that symmetry makes equal, in the first shell of its two elements. Two elements are listed if their shortest distance is within 1.25 times the larger of their nearest-neighbour distances. A shell ends at the widest gap in their distances that begins within 1.35 times the shortest. σ² is in Å². The last column is the share of the two atoms' separate motion at 300 K that their moving together removes.

| Pair | Length (Å) | In the primitive cell | σ² at 20 K | σ² at 100 K | σ² at 200 K | σ² at 300 K | σ² at 450 K | σ² at 600 K | Correlation |
| --- | --- | --- | --- | --- | --- | --- | --- | --- | --- |
| Rb–F | 2.637 | 1 | 0.0054 | 0.0062 | 0.0092 | 0.0128 | 0.0184 | 0.0243 | 79% |
| Rb–F | 2.637 | 1 | 0.0054 | 0.0063 | 0.0092 | 0.0128 | 0.0185 | 0.0243 | 79% |
| Rb–F | 2.638 | 1 | 0.0054 | 0.0063 | 0.0092 | 0.0128 | 0.0186 | 0.0244 | 79% |
| Rb–F | 2.638 | 1 | 0.0054 | 0.0062 | 0.0092 | 0.0127 | 0.0183 | 0.0241 | 78% |
| Rb–F | 2.638 | 1 | 0.0054 | 0.0063 | 0.0092 | 0.0128 | 0.0186 | 0.0244 | 79% |
| Rb–F | 2.638 | 1 | 0.0054 | 0.0063 | 0.0092 | 0.0128 | 0.0185 | 0.0243 | 78% |
| Rb–F | 2.639 | 1 | 0.0054 | 0.0063 | 0.0092 | 0.0128 | 0.0186 | 0.0244 | 78% |
| Rb–F | 2.640 | 1 | 0.0054 | 0.0063 | 0.0093 | 0.0129 | 0.0186 | 0.0244 | 78% |
| Rb–F | 2.640 | 1 | 0.0054 | 0.0063 | 0.0093 | 0.0129 | 0.0186 | 0.0245 | 79% |
| Rb–F | 2.762 | 1 | 0.0062 | 0.0079 | 0.0124 | 0.0176 | 0.0256 | 0.0339 | 61% |
| Rb–F | 2.762 | 1 | 0.0062 | 0.0079 | 0.0124 | 0.0176 | 0.0257 | 0.0339 | 60% |
| Rb–F | 2.779 | 1 | 0.0064 | 0.0084 | 0.0133 | 0.0189 | 0.0277 | 0.0366 | 58% |
| Rb–F | 2.780 | 1 | 0.0064 | 0.0084 | 0.0133 | 0.0190 | 0.0278 | 0.0367 | 58% |
| Rb–F | 2.784 | 1 | 0.0064 | 0.0085 | 0.0135 | 0.0193 | 0.0282 | 0.0373 | 57% |
| Rb–F | 2.784 | 1 | 0.0064 | 0.0085 | 0.0135 | 0.0192 | 0.0281 | 0.0372 | 58% |
| Rb–F | 2.785 | 1 | 0.0065 | 0.0085 | 0.0136 | 0.0193 | 0.0282 | 0.0373 | 59% |
| Rb–F | 2.785 | 1 | 0.0065 | 0.0085 | 0.0136 | 0.0194 | 0.0283 | 0.0375 | 57% |
| Rb–F | 2.785 | 1 | 0.0065 | 0.0085 | 0.0136 | 0.0193 | 0.0283 | 0.0373 | 60% |
| Rb–F | 2.786 | 1 | 0.0065 | 0.0085 | 0.0136 | 0.0194 | 0.0284 | 0.0375 | 59% |
| Rb–F | 2.786 | 2 | 0.0065 | 0.0085 | 0.0136 | 0.0194 | 0.0284 | 0.0375 | 59% |
| Rb–F | 2.786 | 1 | 0.0064 | 0.0085 | 0.0136 | 0.0194 | 0.0284 | 0.0375 | 57% |
| Rb–F | 2.786 | 2 | 0.0065 | 0.0085 | 0.0137 | 0.0194 | 0.0285 | 0.0376 | 59% |
| Rb–F | 2.786 | 1 | 0.0065 | 0.0085 | 0.0136 | 0.0194 | 0.0284 | 0.0375 | 60% |
| Rb–F | 2.786 | 2 | 0.0065 | 0.0085 | 0.0136 | 0.0194 | 0.0284 | 0.0375 | 58% |
| Rb–F | 2.786 | 1 | 0.0065 | 0.0086 | 0.0137 | 0.0195 | 0.0285 | 0.0377 | 58% |
| Rb–F | 2.787 | 1 | 0.0065 | 0.0086 | 0.0137 | 0.0195 | 0.0286 | 0.0378 | 58% |
| Rb–F | 2.787 | 2 | 0.0065 | 0.0085 | 0.0137 | 0.0195 | 0.0285 | 0.0377 | 59% |
| Rb–F | 2.787 | 2 | 0.0065 | 0.0085 | 0.0137 | 0.0195 | 0.0285 | 0.0377 | 59% |
| Rb–F | 2.787 | 2 | 0.0065 | 0.0085 | 0.0137 | 0.0195 | 0.0285 | 0.0376 | 59% |
| Rb–F | 2.787 | 1 | 0.0064 | 0.0085 | 0.0136 | 0.0194 | 0.0284 | 0.0375 | 57% |
| Rb–F | 2.788 | 1 | 0.0065 | 0.0086 | 0.0138 | 0.0196 | 0.0287 | 0.0379 | 58% |
| Rb–F | 2.788 | 1 | 0.0065 | 0.0086 | 0.0138 | 0.0196 | 0.0287 | 0.0380 | 58% |
| Rb–F | 2.789 | 1 | 0.0065 | 0.0086 | 0.0138 | 0.0196 | 0.0288 | 0.0380 | 58% |
| Rb–F | 2.789 | 1 | 0.0065 | 0.0086 | 0.0138 | 0.0196 | 0.0288 | 0.0380 | 59% |
| Rb–F | 2.789 | 1 | 0.0065 | 0.0086 | 0.0138 | 0.0196 | 0.0287 | 0.0379 | 59% |
| Rb–F | 2.789 | 1 | 0.0065 | 0.0086 | 0.0138 | 0.0197 | 0.0288 | 0.0380 | 59% |
| Rb–F | 2.789 | 1 | 0.0065 | 0.0086 | 0.0138 | 0.0196 | 0.0287 | 0.0380 | 59% |
| Rb–F | 2.802 | 1 | 0.0067 | 0.0090 | 0.0145 | 0.0208 | 0.0305 | 0.0403 | 57% |
| Rb–F | 2.803 | 1 | 0.0067 | 0.0090 | 0.0145 | 0.0208 | 0.0304 | 0.0402 | 57% |
| Ag–F | 2.264 | 1 | 0.0040 | 0.0044 | 0.0059 | 0.0079 | 0.0111 | 0.0145 | 87% |
| Ag–F | 2.264 | 1 | 0.0040 | 0.0044 | 0.0059 | 0.0079 | 0.0111 | 0.0145 | 87% |
| Ag–F | 2.266 | 1 | 0.0041 | 0.0045 | 0.0060 | 0.0080 | 0.0114 | 0.0148 | 88% |
| Ag–F | 2.267 | 1 | 0.0041 | 0.0045 | 0.0060 | 0.0080 | 0.0114 | 0.0149 | 88% |
| Ag–F | 2.267 | 1 | 0.0041 | 0.0045 | 0.0060 | 0.0080 | 0.0114 | 0.0149 | 88% |
| Ag–F | 2.267 | 1 | 0.0041 | 0.0045 | 0.0060 | 0.0081 | 0.0114 | 0.0149 | 88% |
| Ag–F | 2.268 | 1 | 0.0041 | 0.0045 | 0.0060 | 0.0081 | 0.0115 | 0.0150 | 88% |
| Ag–F | 2.268 | 1 | 0.0041 | 0.0045 | 0.0060 | 0.0081 | 0.0115 | 0.0150 | 88% |
| Ag–F | 2.268 | 1 | 0.0041 | 0.0045 | 0.0060 | 0.0081 | 0.0115 | 0.0150 | 88% |
| Cs–F | 2.878 | 1 | 0.0062 | 0.0084 | 0.0137 | 0.0195 | 0.0286 | 0.0379 | 64% |
| Cs–F | 2.878 | 1 | 0.0062 | 0.0084 | 0.0136 | 0.0195 | 0.0285 | 0.0377 | 64% |
| Cs–F | 2.880 | 1 | 0.0062 | 0.0085 | 0.0137 | 0.0196 | 0.0288 | 0.0381 | 64% |
| Cs–F | 2.880 | 1 | 0.0062 | 0.0085 | 0.0138 | 0.0197 | 0.0289 | 0.0383 | 65% |
| Cs–F | 2.880 | 1 | 0.0062 | 0.0085 | 0.0138 | 0.0197 | 0.0289 | 0.0382 | 63% |
| Cs–F | 2.880 | 1 | 0.0062 | 0.0085 | 0.0138 | 0.0197 | 0.0288 | 0.0381 | 64% |
| Cs–F | 2.881 | 1 | 0.0062 | 0.0085 | 0.0138 | 0.0198 | 0.0290 | 0.0383 | 64% |
| Cs–F | 2.881 | 1 | 0.0062 | 0.0085 | 0.0138 | 0.0198 | 0.0290 | 0.0383 | 64% |
| Cs–F | 2.881 | 1 | 0.0062 | 0.0084 | 0.0136 | 0.0195 | 0.0286 | 0.0378 | 62% |
| Cs–F | 2.881 | 1 | 0.0062 | 0.0085 | 0.0138 | 0.0197 | 0.0289 | 0.0382 | 64% |
| Cs–F | 2.882 | 1 | 0.0062 | 0.0085 | 0.0138 | 0.0198 | 0.0290 | 0.0383 | 64% |
| Cs–F | 2.882 | 1 | 0.0062 | 0.0084 | 0.0137 | 0.0195 | 0.0286 | 0.0379 | 61% |
| Cs–F | 2.882 | 1 | 0.0063 | 0.0086 | 0.0140 | 0.0200 | 0.0293 | 0.0387 | 64% |
| Cs–F | 2.882 | 1 | 0.0062 | 0.0085 | 0.0138 | 0.0197 | 0.0289 | 0.0382 | 63% |
| Cs–F | 2.882 | 1 | 0.0063 | 0.0086 | 0.0139 | 0.0199 | 0.0293 | 0.0387 | 64% |
| Cs–F | 2.884 | 1 | 0.0063 | 0.0086 | 0.0140 | 0.0200 | 0.0293 | 0.0388 | 64% |
| Cs–F | 2.885 | 1 | 0.0063 | 0.0086 | 0.0140 | 0.0200 | 0.0294 | 0.0388 | 63% |
| Cs–F | 2.886 | 1 | 0.0063 | 0.0086 | 0.0141 | 0.0201 | 0.0295 | 0.0390 | 63% |
| Cs–F | 2.886 | 1 | 0.0063 | 0.0086 | 0.0140 | 0.0200 | 0.0293 | 0.0388 | 62% |
| Cs–F | 2.887 | 1 | 0.0063 | 0.0086 | 0.0140 | 0.0200 | 0.0293 | 0.0387 | 61% |
| Cs–F | 2.887 | 1 | 0.0063 | 0.0086 | 0.0140 | 0.0200 | 0.0294 | 0.0389 | 61% |
| Cs–F | 2.887 | 1 | 0.0063 | 0.0087 | 0.0142 | 0.0204 | 0.0299 | 0.0395 | 63% |
| Cs–F | 2.888 | 1 | 0.0063 | 0.0087 | 0.0143 | 0.0204 | 0.0300 | 0.0396 | 62% |
| Cs–F | 2.888 | 1 | 0.0063 | 0.0087 | 0.0142 | 0.0203 | 0.0298 | 0.0394 | 63% |
| Cs–F | 2.888 | 1 | 0.0063 | 0.0087 | 0.0142 | 0.0203 | 0.0298 | 0.0395 | 62% |
| Cs–F | 2.888 | 1 | 0.0063 | 0.0086 | 0.0140 | 0.0201 | 0.0294 | 0.0389 | 61% |
| Cs–F | 2.889 | 1 | 0.0063 | 0.0086 | 0.0141 | 0.0201 | 0.0295 | 0.0391 | 61% |
| Cs–F | 2.890 | 1 | 0.0063 | 0.0087 | 0.0142 | 0.0203 | 0.0298 | 0.0394 | 61% |
| Cs–F | 2.890 | 1 | 0.0063 | 0.0087 | 0.0141 | 0.0202 | 0.0296 | 0.0391 | 61% |
| Cs–F | 2.890 | 1 | 0.0063 | 0.0087 | 0.0142 | 0.0204 | 0.0299 | 0.0396 | 61% |
| Cs–F | 2.890 | 1 | 0.0063 | 0.0087 | 0.0141 | 0.0202 | 0.0296 | 0.0391 | 60% |
| Cs–F | 2.890 | 1 | 0.0063 | 0.0087 | 0.0142 | 0.0203 | 0.0298 | 0.0394 | 61% |
| Cs–F | 2.891 | 1 | 0.0063 | 0.0087 | 0.0142 | 0.0204 | 0.0299 | 0.0395 | 60% |
| Cs–F | 2.892 | 1 | 0.0063 | 0.0087 | 0.0143 | 0.0205 | 0.0300 | 0.0397 | 61% |
| Cs–F | 2.894 | 1 | 0.0064 | 0.0088 | 0.0144 | 0.0206 | 0.0302 | 0.0400 | 60% |
| Cs–F | 2.894 | 1 | 0.0064 | 0.0088 | 0.0144 | 0.0206 | 0.0302 | 0.0400 | 60% |
| Ag–Br | 2.656 | 1 | 0.0028 | 0.0042 | 0.0072 | 0.0104 | 0.0153 | 0.0203 | 83% |
| Ag–Br | 2.656 | 1 | 0.0028 | 0.0042 | 0.0072 | 0.0104 | 0.0153 | 0.0203 | 82% |
| Ag–Br | 2.657 | 1 | 0.0028 | 0.0042 | 0.0071 | 0.0103 | 0.0152 | 0.0202 | 82% |
| Ag–Br | 2.657 | 1 | 0.0028 | 0.0042 | 0.0072 | 0.0104 | 0.0154 | 0.0204 | 82% |
| Ag–Br | 2.657 | 1 | 0.0028 | 0.0042 | 0.0072 | 0.0104 | 0.0154 | 0.0204 | 82% |
| Ag–Br | 2.657 | 1 | 0.0028 | 0.0042 | 0.0071 | 0.0104 | 0.0153 | 0.0203 | 82% |
| Ag–Br | 2.658 | 1 | 0.0028 | 0.0042 | 0.0072 | 0.0104 | 0.0154 | 0.0204 | 82% |
| Ag–Br | 2.658 | 1 | 0.0028 | 0.0042 | 0.0072 | 0.0104 | 0.0154 | 0.0204 | 82% |
| Ag–Br | 2.658 | 1 | 0.0028 | 0.0042 | 0.0072 | 0.0104 | 0.0153 | 0.0203 | 82% |
| Ag–Br | 2.658 | 1 | 0.0028 | 0.0042 | 0.0072 | 0.0104 | 0.0154 | 0.0204 | 82% |
| Ag–Br | 2.662 | 1 | 0.0029 | 0.0044 | 0.0076 | 0.0110 | 0.0163 | 0.0216 | 81% |
| Ag–Br | 2.662 | 1 | 0.0029 | 0.0044 | 0.0076 | 0.0110 | 0.0163 | 0.0216 | 82% |
| Ag–Br | 2.664 | 1 | 0.0029 | 0.0046 | 0.0080 | 0.0116 | 0.0172 | 0.0228 | 82% |
| Ag–Br | 2.664 | 1 | 0.0029 | 0.0046 | 0.0080 | 0.0117 | 0.0173 | 0.0229 | 81% |
| Ag–Br | 2.733 | 1 | 0.0037 | 0.0069 | 0.0126 | 0.0186 | 0.0277 | 0.0368 | 72% |
| Ag–Br | 2.735 | 1 | 0.0037 | 0.0070 | 0.0128 | 0.0188 | 0.0280 | 0.0372 | 71% |
| Ag–Br | 2.763 | 1 | 0.0041 | 0.0090 | 0.0167 | 0.0246 | 0.0367 | 0.0488 | 62% |
| Ag–Br | 2.763 | 1 | 0.0041 | 0.0090 | 0.0167 | 0.0246 | 0.0367 | 0.0488 | 63% |
| Ag–Br | 2.932 | 1 | 0.0062 | 0.0163 | 0.0313 | 0.0465 | 0.0695 | 0.0926 | 52% |
| Ag–Br | 2.936 | 1 | 0.0062 | 0.0165 | 0.0318 | 0.0473 | 0.0708 | 0.0942 | 51% |
| Ag–Br | 3.024 | 1 | 0.0075 | 0.0226 | 0.0439 | 0.0655 | 0.0980 | 0.1306 | 22% |
| Ag–Br | 3.026 | 1 | 0.0075 | 0.0227 | 0.0442 | 0.0659 | 0.0986 | 0.1314 | 21% |
| Ag–Br | 3.093 | 1 | 0.0088 | 0.0283 | 0.0554 | 0.0827 | 0.1238 | 0.1650 | 21% |
| Ag–Br | 3.100 | 1 | 0.0090 | 0.0290 | 0.0568 | 0.0848 | 0.1270 | 0.1692 | 20% |
| Ag–Br | 3.117 | 1 | 0.0083 | 0.0263 | 0.0514 | 0.0768 | 0.1149 | 0.1531 | 22% |
| Ag–Br | 3.118 | 1 | 0.0083 | 0.0263 | 0.0513 | 0.0766 | 0.1147 | 0.1528 | 21% |
| Ag–Br | 3.120 | 1 | 0.0085 | 0.0269 | 0.0526 | 0.0785 | 0.1175 | 0.1566 | 22% |
| Ag–Br | 3.123 | 1 | 0.0084 | 0.0267 | 0.0521 | 0.0778 | 0.1164 | 0.1551 | 21% |
| Ag–Br | 3.124 | 1 | 0.0085 | 0.0269 | 0.0525 | 0.0784 | 0.1174 | 0.1564 | 21% |
| Ag–Br | 3.124 | 1 | 0.0086 | 0.0275 | 0.0538 | 0.0803 | 0.1202 | 0.1601 | 20% |
| Ag–Br | 3.129 | 1 | 0.0085 | 0.0271 | 0.0529 | 0.0790 | 0.1183 | 0.1576 | 20% |
| Ag–Br | 3.130 | 1 | 0.0085 | 0.0272 | 0.0532 | 0.0795 | 0.1189 | 0.1585 | 19% |
| Ag–Br | 3.131 | 1 | 0.0086 | 0.0274 | 0.0535 | 0.0799 | 0.1195 | 0.1593 | 19% |
| Ag–Br | 3.133 | 1 | 0.0087 | 0.0278 | 0.0544 | 0.0812 | 0.1215 | 0.1619 | 19% |
| Ag–Br | 3.136 | 1 | 0.0087 | 0.0280 | 0.0548 | 0.0818 | 0.1224 | 0.1631 | 19% |
| Ag–Br | 3.143 | 1 | 0.0086 | 0.0277 | 0.0542 | 0.0809 | 0.1212 | 0.1614 | 20% |

Where a shell is narrow, a measurement sees its thermal σ² and the static variance of its lengths added together. By kind, and split at any gap of over 0.2 Å, these are:

| Pair | Contacts in the primitive cell | Mean length (Å) | Static variance (Å²) | Thermal σ² at 20 K (Å²) | At 300 K | Range of lengths (Å) | Range of σ² at 300 K |
| --- | --- | --- | --- | --- | --- | --- | --- |
| Rb–F | 45 | 2.756 | 0.0035 | 0.0062 | 0.0181 | 2.637 to 2.803 | 0.0127 to 0.0208 |
| Ag–F | 9 | 2.267 | 0.0000 | 0.0041 | 0.0080 | 2.264 to 2.268 | 0.0079 to 0.0081 |
| Cs–F | 36 | 2.885 | 0.0000 | 0.0063 | 0.0200 | 2.878 to 2.894 | 0.0195 to 0.0206 |
| Ag–Br | 36 | 2.885 | 0.0453 | 0.0056 | 0.0439 | 2.656 to 3.143 | 0.0103 to 0.0848 |

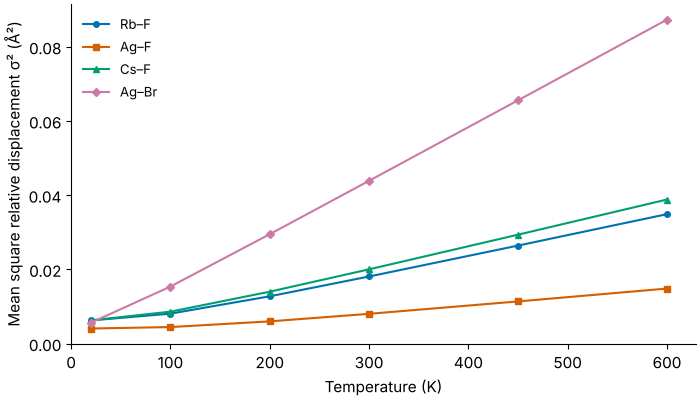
The mean σ² of each kind of near contact in S117. A stiff bond has a small value that rises slowly.

#### Pair distribution

Every pair within 13.5 Å adds a Gaussian of variance σ² at its distance. With ρᵢⱼ(r) the pairs of two elements per Å and per atom, each counted from both of its atoms, ρ the atoms per Å³ and w an element's weight, G(r) = Σ wᵢ·wⱼ·ρᵢⱼ(r)/(⟨w⟩²·r) − 4πr·ρ. Here ρ = 1/25.227. For X-rays w is taken as the atomic number, and for neutrons it is the natural element's scattering length in pymatgen's table. At 300 K, in 1/Å²:

| r (Å) | X-rays | neutrons |
| --- | --- | --- |
| 1.20 | −0.60 | −0.60 |
| 1.30 | −0.65 | −0.65 |
| 1.40 | −0.70 | −0.70 |
| 1.50 | −0.75 | −0.75 |
| 1.60 | −0.80 | −0.80 |
| 1.70 | −0.85 | −0.85 |
| 1.80 | −0.90 | −0.90 |
| 1.90 | −0.95 | −0.95 |
| 2.00 | −0.99 | −0.99 |
| 2.10 | −0.99 | −0.93 |
| 2.20 | −0.88 | −0.63 |
| 2.30 | −0.88 | −0.58 |
| 2.40 | −0.98 | −0.84 |
| 2.50 | −0.57 | −0.40 |
| 2.60 | 0.46 | 0.87 |
| 2.70 | 0.99 | 1.86 |
| 2.80 | 0.63 | 1.83 |
| 2.90 | 0.12 | 1.09 |
| 3.00 | −0.38 | 0.05 |
| 3.10 | −0.80 | −0.76 |
| 3.20 | −1.01 | −1.13 |
| 3.30 | −1.04 | −1.21 |
| 3.40 | −0.87 | −1.09 |
| 3.50 | −0.39 | −0.73 |
| 3.60 | 0.54 | −0.02 |
| 3.70 | 1.95 | 1.06 |
| 3.80 | 3.32 | 2.18 |
| 3.90 | 3.71 | 2.70 |
| 4.00 | 2.79 | 2.30 |
| 4.10 | 1.38 | 1.40 |
| 4.20 | 0.39 | 0.59 |
| 4.30 | −0.01 | 0.11 |
| 4.40 | −0.16 | −0.14 |
| 4.50 | −0.41 | −0.36 |
| 4.60 | −0.84 | −0.66 |
| 4.70 | −1.30 | −1.00 |
| 4.80 | −1.60 | −1.29 |
| 4.90 | −1.65 | −1.42 |
| 5.00 | −1.46 | −1.37 |
| 5.10 | −1.08 | −1.13 |
| 5.20 | −0.55 | −0.72 |
| 5.30 | 0.12 | −0.18 |
| 5.40 | 0.68 | 0.29 |
| 5.50 | 0.78 | 0.39 |
| 5.60 | 0.31 | 0.05 |
| 5.70 | −0.39 | −0.41 |
| 5.80 | −0.85 | −0.57 |
| 5.90 | −0.92 | −0.27 |
| 6.00 | −0.70 | 0.33 |
| 6.10 | −0.38 | 0.85 |
| 6.20 | −0.14 | 0.96 |
| 6.30 | 0.02 | 0.65 |
| 6.40 | 0.17 | 0.24 |
| 6.50 | 0.42 | 0.08 |
| 6.60 | 0.76 | 0.23 |
| 6.70 | 1.06 | 0.52 |
| 6.80 | 1.27 | 0.73 |
| 6.90 | 1.33 | 0.74 |
| 7.00 | 1.23 | 0.54 |
| 7.10 | 0.91 | 0.22 |
| 7.20 | 0.40 | −0.15 |
| 7.30 | −0.16 | −0.46 |
| 7.40 | −0.57 | −0.64 |
| 7.50 | −0.71 | −0.69 |
| 7.60 | −0.62 | −0.63 |
| 7.70 | −0.50 | −0.58 |
| 7.80 | −0.58 | −0.63 |
| 7.90 | −0.88 | −0.74 |
| 8.00 | −1.17 | −0.74 |

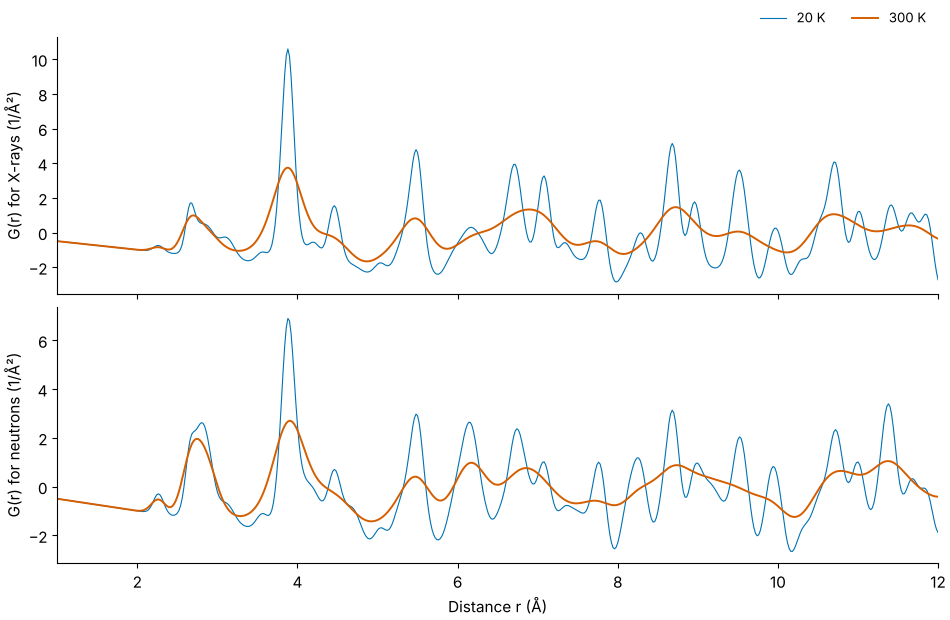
The reduced pair distribution function of S117 at 20 and 300 K, weighted for X-rays and for neutrons. The peaks' widths come from harmonic vibration alone, with no instrument's blur.

#### Kinetic energies and isotopes

An atom's kinetic energy K is half of its share of every mode's energy, and its mean force constant is its mass times its mean square angular frequency. K exceeds the classical 3kT/2 by an amount that, when hot, goes as the force constant over the mass, so among one element's sites the stiffest draws the heavy isotopes most. Modes too soft to count elsewhere are given their classical energy here. For a nominal isotope one unit heavier than the element's mean mass m, whether or not it has one, ln β = (K/kT − 3/2)/(m + 1), to first order in the mass. For the first site below at 300 K that is (41.352/25.852 − 1.5)/(19.00 + 1) = 4.98×10⁻³. Between two phases at equilibrium the difference of their 1000 ln β is the vibrational part of the fractionation, per thousand. In the heaviest elements the nucleus's size matters more.

| Element | Atoms | Nearest neighbour (Å) | K at 20 K (meV) | K at 300 K | K at 600 K | Force constant (N/m) | 1000 ln β at 300 K | At 600 K |
| --- | --- | --- | --- | --- | --- | --- | --- | --- |
| F | 1 | 2.637 | 16.940 | 41.352 | 78.858 | 39 | 4.98 | 1.26 |
| F | 1 | 2.267 | 18.886 | 42.033 | 79.209 | 50 | 6.30 | 1.60 |
| F | 1 | 2.637 | 16.925 | 41.348 | 78.856 | 39 | 4.97 | 1.26 |
| F | 1 | 2.266 | 18.890 | 42.035 | 79.210 | 50 | 6.30 | 1.60 |
| F | 1 | 2.638 | 16.914 | 41.344 | 78.854 | 39 | 4.96 | 1.26 |
| F | 1 | 2.267 | 18.888 | 42.033 | 79.209 | 50 | 6.30 | 1.60 |
| F | 1 | 2.638 | 16.915 | 41.345 | 78.854 | 39 | 4.97 | 1.26 |
| F | 1 | 2.264 | 18.966 | 42.061 | 79.223 | 50 | 6.35 | 1.61 |
| F | 1 | 2.640 | 16.898 | 41.339 | 78.851 | 39 | 4.95 | 1.25 |
| F | 1 | 2.264 | 18.967 | 42.061 | 79.223 | 50 | 6.35 | 1.61 |
| F | 1 | 2.638 | 16.924 | 41.347 | 78.855 | 39 | 4.97 | 1.26 |
| F | 1 | 2.268 | 18.892 | 42.032 | 79.208 | 50 | 6.29 | 1.60 |
| F | 1 | 2.638 | 16.947 | 41.354 | 78.859 | 39 | 4.98 | 1.26 |
| F | 1 | 2.267 | 18.887 | 42.033 | 79.209 | 50 | 6.30 | 1.60 |
| F | 1 | 2.640 | 16.916 | 41.344 | 78.854 | 39 | 4.96 | 1.26 |
| F | 1 | 2.268 | 18.891 | 42.033 | 79.209 | 50 | 6.30 | 1.60 |
| F | 1 | 2.639 | 16.902 | 41.341 | 78.852 | 39 | 4.96 | 1.25 |
| F | 1 | 2.268 | 18.898 | 42.034 | 79.209 | 50 | 6.30 | 1.60 |
| Br | 1 | 2.657 | 8.767 | 39.557 | 77.947 | 50 | 0.37 | 0.09 |
| Br | 1 | 2.658 | 8.784 | 39.558 | 77.948 | 50 | 0.37 | 0.09 |
| Br | 1 | 2.658 | 8.773 | 39.557 | 77.948 | 50 | 0.37 | 0.09 |
| Br | 1 | 2.656 | 8.738 | 39.552 | 77.945 | 49 | 0.37 | 0.09 |
| Br | 1 | 2.763 | 8.087 | 39.423 | 77.880 | 41 | 0.31 | 0.08 |
| Br | 1 | 2.664 | 8.426 | 39.491 | 77.914 | 45 | 0.34 | 0.09 |
| Br | 1 | 2.664 | 8.431 | 39.492 | 77.915 | 46 | 0.34 | 0.09 |
| Br | 1 | 2.657 | 8.777 | 39.558 | 77.948 | 50 | 0.37 | 0.09 |
| Br | 1 | 2.656 | 8.743 | 39.552 | 77.945 | 49 | 0.37 | 0.09 |
| Rb | 1 | 2.638 | 8.261 | 39.467 | 77.903 | 47 | 0.31 | 0.08 |
| Rb | 1 | 2.637 | 8.267 | 39.469 | 77.903 | 47 | 0.31 | 0.08 |
| Rb | 1 | 2.637 | 8.264 | 39.468 | 77.903 | 47 | 0.31 | 0.08 |
| Rb | 1 | 2.638 | 8.263 | 39.467 | 77.903 | 47 | 0.31 | 0.08 |
| Rb | 1 | 2.638 | 8.308 | 39.477 | 77.908 | 48 | 0.31 | 0.08 |
| Rb | 1 | 2.640 | 8.274 | 39.469 | 77.903 | 47 | 0.31 | 0.08 |
| Rb | 1 | 2.639 | 8.276 | 39.469 | 77.904 | 47 | 0.31 | 0.08 |
| Rb | 1 | 2.638 | 8.268 | 39.468 | 77.903 | 47 | 0.31 | 0.08 |
| Rb | 1 | 2.640 | 8.263 | 39.467 | 77.903 | 47 | 0.31 | 0.08 |
| Ag | 1 | 2.267 | 6.863 | 39.365 | 77.852 | 51 | 0.21 | 0.05 |
| Ag | 1 | 2.266 | 6.862 | 39.365 | 77.852 | 51 | 0.21 | 0.05 |
| Ag | 1 | 2.267 | 6.859 | 39.364 | 77.852 | 51 | 0.21 | 0.05 |
| Ag | 1 | 2.264 | 6.638 | 39.291 | 77.815 | 44 | 0.18 | 0.05 |
| Ag | 1 | 2.264 | 6.637 | 39.291 | 77.815 | 44 | 0.18 | 0.05 |
| Ag | 1 | 2.268 | 6.829 | 39.355 | 77.847 | 50 | 0.21 | 0.05 |
| Ag | 1 | 2.267 | 6.859 | 39.364 | 77.852 | 51 | 0.21 | 0.05 |
| Ag | 1 | 2.268 | 6.863 | 39.365 | 77.852 | 51 | 0.21 | 0.05 |
| Ag | 1 | 2.268 | 6.829 | 39.355 | 77.847 | 50 | 0.21 | 0.05 |
| Cs | 1 | 2.882 | 6.230 | 39.166 | 77.751 | 41 | 0.11 | 0.03 |
| Cs | 1 | 2.878 | 6.230 | 39.166 | 77.751 | 41 | 0.11 | 0.03 |
| Cs | 1 | 2.880 | 6.209 | 39.164 | 77.750 | 41 | 0.11 | 0.03 |
| Cs | 1 | 2.880 | 6.194 | 39.163 | 77.749 | 41 | 0.11 | 0.03 |
| Cs | 1 | 2.881 | 6.200 | 39.163 | 77.749 | 41 | 0.11 | 0.03 |
| Cs | 1 | 2.881 | 6.205 | 39.163 | 77.749 | 41 | 0.11 | 0.03 |
| Cs | 1 | 2.880 | 6.208 | 39.164 | 77.750 | 41 | 0.11 | 0.03 |
| Cs | 1 | 2.881 | 6.207 | 39.163 | 77.749 | 41 | 0.11 | 0.03 |
| Cs | 1 | 2.880 | 6.203 | 39.163 | 77.749 | 41 | 0.11 | 0.03 |

### Limits

As a test, six supercells were drawn from the harmonic phonons' own distribution of displacements, with zero-point motion. This is the rms force that the harmonic constants miss in them, as a share of the whole, at the first of 100, 300 and 600 K where it passes 40%. A large share need not shift an element's mean frequency much.

| T (K) | All atoms of S117 | F | Br | Rb | Ag | Cs |
| --- | --- | --- | --- | --- | --- | --- |
| 300 | 57% | 41% | 70% | 40% | 71% | 39% |

The motion is harmonic, so the peaks are symmetric. These values have no error bar of their own. With the force constants interpolated between the supercell's own wave vectors, S117 has imaginary modes down to 0.42i THz, which are left out of any sum that meets them. At q = (0, 1/2, 0) in the conventional cell's reciprocal axes, interpolation gives 0.42i THz, and a supercell that holds that wave vector gives 0.21 THz. So that mode is an artefact of the interpolation. False softness tends to overstate the atoms' thermal motion, and makes other values that hang on the lowest modes less sure. In S117 57% of the rms force at 300 K isn't harmonic, so its values at that temperature and above are rough. No separate long-range electric term is added to the phonons, so the splitting of longitudinal from transverse optical modes is missing at Γ and rough near it.
